# Simulated properties of Fr3Pd5, polymorph S10

Fr3Pd5 is treated as an alloy, with no charges. A structure search gave the polymorphs and their orderings their names. “The learned potential” is the interatomic potential of that search. PET-MAD and PET-OMat are open learned potentials, and are named wherever they're used. These logs supplement a report on the compound, whose other calculations supply the inputs that aren't derived here.

S10, an ordered state, as relaxed in r²SCAN+rVV10 with no U, in fractional coordinates:
P1; a 5.240, b 9.434, c 11.525, α 94.4, β 97.6, γ 90.2
Fr 0.121 0.802 0.534
Fr 0.503 0.801 0.205
Fr 0.808 0.804 0.870
Fr 0.293 0.211 0.820
Fr 0.609 0.215 0.487
Fr 0.992 0.213 0.157
Pd 0.708 0.484 0.943
Pd 0.503 0.473 0.141
Pd 0.407 0.529 0.744
Pd 0.906 0.489 0.741
Pd 0.110 0.474 0.542
Pd 0.808 0.510 0.344
Pd 0.004 0.541 0.145
Pd 0.612 0.544 0.546
Pd 0.210 0.528 0.946
Pd 0.307 0.505 0.343
Fr has 11 or 13 neighbours at 3.11–4.98 Å (uncounted ones from 4.18); Pd has 9 or 10 neighbours at 2.62–3.94 Å.

A calculation below may use another cell or other axes, or relax the structure again.

## Charges and bonding of Fr3Pd5 in polymorph S10

It is one ordered structure, in space group P1.

Bader's analysis divides space at the surfaces across which the electron density has no gradient, so that each nucleus has a basin. The basins were found in the density of all electrons, rebuilt from the projector-augmented waves, with the weights of Yu and Trinkle in critic2. The smooth valence density was then added up in them, since a grid can't resolve the cusps at the nuclei.

The cell has 16 atoms, and these vectors in Å, which fix the axes x, y and z and all fractional coordinates: a₁ = (5.2171, -0.4876, 0.0281); a₂ = (0.8441, 9.3963, 0.0672); a₃ = (1.5217, 0.6650, 11.4051). The density is that of r²SCAN+rVV10 in VASP at 600 eV, on a 7×4×3 mesh of k-points, and is tabulated on a grid of 80×144×180 points.

```
       N       E                     dE             d eps       ncg     rms          rms(c)
DAV:   1    -0.581982422018E+03   -0.58198E+03   -0.42026E+00 15616   0.170E+01    0.317E+00
DAV:   2    -0.582086406200E+03   -0.10398E+00   -0.28941E+00 19400   0.195E+01    0.433E+00
DAV:   3    -0.581864821300E+03    0.22158E+00   -0.10434E+00 18688   0.104E+01    0.189E+00
DAV:   4    -0.581874956969E+03   -0.10136E-01   -0.19482E-01 20192   0.333E+00    0.157E+00
DAV:   5    -0.581873223026E+03    0.17339E-02   -0.39354E-02 16324   0.237E+00    0.106E+00
DAV:   6    -0.581875211254E+03   -0.19882E-02   -0.42914E-02 18784   0.244E+00    0.594E-01
DAV:   7    -0.581870860528E+03    0.43507E-02   -0.30114E-02 18684   0.213E+00    0.204E-01
DAV:   8    -0.581870996837E+03   -0.13631E-03   -0.63739E-03 19136   0.673E-01    0.129E-01
DAV:   9    -0.581871074062E+03   -0.77225E-04   -0.10707E-03 20392   0.264E-01    0.942E-02
DAV:  10    -0.581871101381E+03   -0.27319E-04   -0.19831E-04 19352   0.959E-02    0.524E-02
DAV:  11    -0.581871135459E+03   -0.34078E-04   -0.78732E-05 15672   0.974E-02    0.217E-02
DAV:  12    -0.581871132576E+03    0.28834E-05   -0.18956E-05  7784   0.701E-02
   1 F= -.58187113E+03 E0= -.58185052E+03  d E =-.412221E-01
```

This is critic2's table, with the atoms in order of atomic number. Volumes are in bohr³, each of 0.14818 Å³. The last column has the valence electrons in each basin, and the columns cp, ncp and mult, which label the sites, aren't used. Nor are Pop and Lap, the sums of the whole density and its Laplacian, which the cusps spoil.

```
* Integrated atomic properties
# Integrable properties 1 to 4
# Id   cp   ncp   Name  Z   mult     Volume            Pop             Lap          electrons
  1    1    1      Pd   46  --   1.55706767E+02  4.48848733E+01  6.15506204E-01  1.83460518E+01
  2    2    2      Pd   46  --   1.55012239E+02  4.53567433E+01  1.11788486E+00  1.83454624E+01
  3    3    3      Pd   46  --   1.54829024E+02  4.49856858E+01  6.73042403E-02  1.83459511E+01
  4    4    4      Pd   46  --   1.55071533E+02  4.45634537E+01 -7.83176581E-02  1.83445025E+01
  5    5    5      Pd   46  --   1.54063163E+02  4.48093520E+01 -2.06509695E-01  1.83459218E+01
  6    6    6      Pd   46  --   1.51048925E+02  4.46615046E+01 -1.05330099E-01  1.83496322E+01
  7    7    7      Pd   46  --   1.54523265E+02  4.58070181E+01  3.56215565E-01  1.83456689E+01
  8    8    8      Pd   46  --   1.54675467E+02  4.56654781E+01  9.34022911E-01  1.83461171E+01
  9    9    9      Pd   46  --   1.55928586E+02  4.56986507E+01 -9.20758432E-01  1.83443679E+01
  10   10   10     Pd   46  --   1.50941924E+02  4.46896977E+01  1.62372211E-01  1.83495546E+01
  11   11   11     Fr   87  --   3.75933980E+02  8.01196187E+01 -6.26306634E-01  8.42248307E+00
  12   12   12     Fr   87  --   3.74813900E+02  8.38847809E+01 -1.95761121E-01  8.42230631E+00
  13   13   13     Fr   87  --   3.78381989E+02  8.07058488E+01 -4.11913210E-01  8.42387024E+00
  14   14   14     Fr   87  --   3.78041646E+02  7.93809527E+01 -9.66589627E-02  8.42373746E+00
  15   15   15     Fr   87  --   3.74571827E+02  8.35680177E+01 -2.37662529E-01  8.42234733E+00
  16   16   16     Fr   87  --   3.76573964E+02  7.97284230E+01 -3.74087649E-01  8.42202467E+00
------------------------------------------------------------------------------------------------
  Sum                            3.80011820E+03  9.38510099E+02 -1.33068556E-11  2.33999999E+02
```

critic2 took 5.8 s, reading the grids included, with 16 threads (AMD EPYC).

The basins hold 234.000 of the cell's 234 valence electrons, and fill 563.12 of its 563.12 Å³. An atom's charge is the valence count that the calculation gives it, less the electrons N in its basin. Its radius is that of a sphere of the basin's volume.

| Site | Atoms | Fractional position | Valence | N | Charge (e) | Volume (Å³) | Radius (Å) |
| --- | --- | --- | --- | --- | --- | --- | --- |
| Fr1 | 1 | 0.879 0.198 0.534 | 9 | 8.422 | +0.578 | 55.71 | 2.37 |
| Fr2 | 1 | 0.497 0.199 0.205 | 9 | 8.422 | +0.578 | 55.54 | 2.37 |
| Fr3 | 1 | 0.192 0.196 0.870 | 9 | 8.424 | +0.576 | 56.07 | 2.37 |
| Fr4 | 1 | 0.707 0.789 0.820 | 9 | 8.424 | +0.576 | 56.02 | 2.37 |
| Fr5 | 1 | 0.391 0.785 0.487 | 9 | 8.422 | +0.578 | 55.51 | 2.37 |
| Fr6 | 1 | 0.008 0.787 0.157 | 9 | 8.422 | +0.578 | 55.80 | 2.37 |
| Pd1 | 1 | 0.292 0.516 0.943 | 18 | 18.346 | -0.346 | 23.07 | 1.77 |
| Pd2 | 1 | 0.497 0.527 0.141 | 18 | 18.346 | -0.346 | 22.97 | 1.76 |
| Pd3 | 1 | 0.593 0.471 0.744 | 18 | 18.346 | -0.346 | 22.94 | 1.76 |
| Pd4 | 1 | 0.094 0.511 0.741 | 18 | 18.345 | -0.345 | 22.98 | 1.76 |
| Pd5 | 1 | 0.890 0.526 0.542 | 18 | 18.346 | -0.346 | 22.83 | 1.76 |
| Pd6 | 1 | 0.192 0.490 0.344 | 18 | 18.350 | -0.350 | 22.38 | 1.75 |
| Pd7 | 1 | 0.996 0.459 0.145 | 18 | 18.346 | -0.346 | 22.90 | 1.76 |
| Pd8 | 1 | 0.388 0.456 0.546 | 18 | 18.346 | -0.346 | 22.92 | 1.76 |
| Pd9 | 1 | 0.790 0.472 0.946 | 18 | 18.344 | -0.344 | 23.11 | 1.77 |
| Pd10 | 1 | 0.693 0.495 0.343 | 18 | 18.350 | -0.350 | 22.37 | 1.75 |

For an error bar the charges were found again in r²SCAN with lighter settings: 500 eV, a 5×3×2 mesh, a grid of 64×120×144 points and no rVV10.

```
* Integrated atomic properties
# Integrable properties 1 to 4
# Id   cp   ncp   Name  Z   mult     Volume            Pop             Lap          electrons
  1    1    1      Pd   46  --   1.55386460E+02  4.48370250E+01  1.66458850E-01  1.83473383E+01
  2    2    2      Pd   46  --   1.54743514E+02  4.48032191E+01  4.18342586E-01  1.83489625E+01
  3    3    3      Pd   46  --   1.54505891E+02  4.51336829E+01 -2.38918612E-01  1.83469054E+01
  4    4    4      Pd   46  --   1.54738127E+02  4.53554215E+01  2.53679151E+00  1.83457146E+01
  5    5    5      Pd   46  --   1.53830281E+02  6.01692295E+01 -3.24135911E+00  1.83498147E+01
  6    6    6      Pd   46  --   1.50693402E+02  4.42818183E+01 -7.10853493E-02  1.83486718E+01
  7    7    7      Pd   46  --   1.54291445E+02  4.65386662E+01 -3.59022134E-01  1.83493728E+01
  8    8    8      Pd   46  --   1.54410719E+02  4.47784277E+01  2.83202424E+00  1.83497168E+01
  9    9    9      Pd   46  --   1.55591922E+02  4.43013333E+01  2.43223647E-01  1.83455860E+01
  10   10   10     Pd   46  --   1.50579997E+02  4.38555307E+01  3.80636449E+00  1.83483964E+01
  11   11   11     Fr   87  --   3.76456104E+02  8.46224094E+01 -2.19443059E+00  8.41967381E+00
  12   12   12     Fr   87  --   3.75338120E+02  8.00721339E+01 -6.42227962E-01  8.41986899E+00
  13   13   13     Fr   87  --   3.78847243E+02  7.93399717E+01  9.51272394E-01  8.42047017E+00
  14   14   14     Fr   87  --   3.78511149E+02  8.51088941E+01  1.94692441E+00  8.42038820E+00
  15   15   15     Fr   87  --   3.75113974E+02  1.00105451E+02 -5.24385457E+00  8.42000790E+00
  16   16   16     Fr   87  --   3.77079850E+02  7.94763031E+01 -9.10503803E-01  8.41911549E+00
------------------------------------------------------------------------------------------------
  Sum                            3.80011820E+03  9.72779518E+02 -7.83972887E-12  2.34000004E+02
```

critic2 took 3.8 s, reading the grids included, with 16 threads (AMD EPYC).

The error bar is the size of the change in each element's mean. It covers the settings, but neither the functional nor the choice of how to divide space.

| Element | First run (e) | Lighter settings (e) | ± |
| --- | --- | --- | --- |
| Fr | +0.577 | +0.580 | 0.003 |
| Pd | -0.346 | -0.348 | 0.002 |

Hirshfeld's rule divides space otherwise. It shares the density at each point among the atoms in proportion to their free, neutral densities, and usually gives smaller charges. Here it was applied to the smooth valence density of the first run.

```
* Integrated atomic properties
# Integrable properties 1 to 4
# Id   cp   ncp   Name  Z   mult     Volume            Pop             Lap          electrons
  1    1    1      Pd   46  --   1.31682827E+02  4.46090016E+01 -6.66599359E-01  1.80694715E+01
  2    2    2      Pd   46  --   1.30829537E+02  4.50797223E+01 -6.90809952E-01  1.80672716E+01
  3    3    3      Pd   46  --   1.31292582E+02  4.47103039E+01 -6.66807543E-01  1.80698748E+01
  4    4    4      Pd   46  --   1.31511183E+02  4.42893782E+01 -6.65930471E-01  1.80698191E+01
  5    5    5      Pd   46  --   1.30290506E+02  4.45311542E+01 -6.95018392E-01  1.80664335E+01
  6    6    6      Pd   46  --   1.29841745E+02  4.43845727E+01 -6.69782526E-01  1.80724313E+01
  7    7    7      Pd   46  --   1.30559209E+02  4.55291574E+01 -6.93479516E-01  1.80665631E+01
  8    8    8      Pd   46  --   1.30613347E+02  4.53876566E+01 -6.95524321E-01  1.80670867E+01
  9    9    9      Pd   46  --   1.31898790E+02  4.54244779E+01 -6.65076007E-01  1.80695594E+01
  10   10   10     Pd   46  --   1.29791332E+02  4.44128117E+01 -6.70179979E-01  1.80724064E+01
  11   11   11     Fr   87  --   4.14247041E+02  8.05811166E+01  1.13283728E+00  8.88531182E+00
  12   12   12     Fr   87  --   4.13815842E+02  8.43468892E+01  1.13431701E+00  8.88572618E+00
  13   13   13     Fr   87  --   4.17740090E+02  8.11643704E+01  1.12323506E+00  8.88381296E+00
  14   14   14     Fr   87  --   4.17614970E+02  7.98391975E+01  1.12160605E+00  8.88338677E+00
  15   15   15     Fr   87  --   4.13324415E+02  8.40301941E+01  1.13521170E+00  8.88584617E+00
  16   16   16     Fr   87  --   4.15064785E+02  8.01900947E+01  1.13200098E+00  8.88499815E+00
------------------------------------------------------------------------------------------------
  Sum                            3.80011820E+03  9.38510099E+02  7.58659802E-12  2.33999999E+02
```

critic2 took 17.8 s, reading the grids included, with 16 threads (AMD EPYC).

| Element | Valence | Mean N | Hirshfeld charge (e) | Bader charge (e) |
| --- | --- | --- | --- | --- |
| Fr | 9 | 8.885 | +0.115 | +0.577 |
| Pd | 18 | 18.069 | -0.069 | -0.346 |

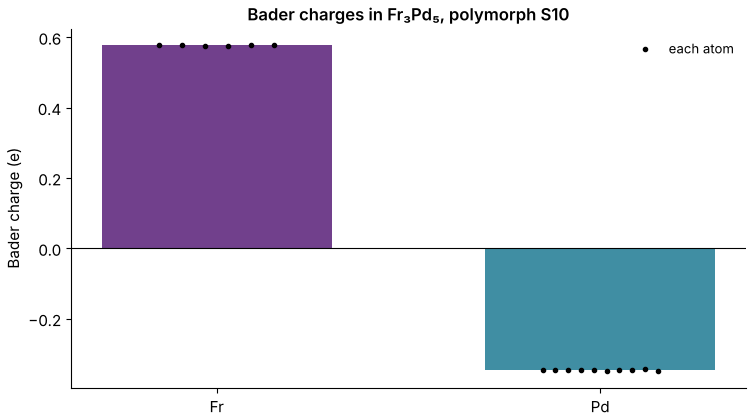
The Bader charge of each atom (dots) and each element's mean (bars).

Neighbours are pairs with no third atom in the sphere that they span, and within 1.2 times either atom's nearest distance, with each distance scaled by the two covalent radii. A contact with under a fifth of the density of the densest one between the same elements is left out, as is one whose line dips twice. Along each pair's straight line the density of all electrons was interpolated, and its least value found. That lies close to the bond critical point of an unbent bond. It is low where closed shells touch, and higher where electrons are shared. Its place divides the distance into two radii.

| Pair | Distance (Å) | In the cell | Least density (e/Å³) | First radius (Å) | Second radius (Å) |
| --- | --- | --- | --- | --- | --- |
| Pd10–Pd6 | 2.617 | 1 | 0.374 | 1.31 | 1.31 |
| Pd10–Pd6 | 2.624 | 1 | 0.370 | 1.31 | 1.31 |
| Pd2–Pd9 | 2.637 | 1 | 0.366 | 1.32 | 1.32 |
| Pd4–Pd8 | 2.639 | 1 | 0.365 | 1.32 | 1.32 |
| Pd3–Pd5 | 2.642 | 1 | 0.364 | 1.32 | 1.32 |
| Pd1–Pd7 | 2.643 | 1 | 0.363 | 1.32 | 1.32 |
| Pd3–Pd4 | 2.645 | 1 | 0.361 | 1.32 | 1.32 |
| Pd3–Pd4 | 2.647 | 1 | 0.360 | 1.32 | 1.32 |
| Pd5–Pd6 | 2.648 | 1 | 0.362 | 1.32 | 1.32 |
| Pd10–Pd8 | 2.650 | 1 | 0.361 | 1.32 | 1.32 |
| Pd10–Pd7 | 2.650 | 1 | 0.361 | 1.32 | 1.32 |
| Pd1–Pd9 | 2.651 | 1 | 0.358 | 1.33 | 1.33 |
| Pd2–Pd6 | 2.651 | 1 | 0.360 | 1.33 | 1.33 |
| Pd1–Pd9 | 2.652 | 1 | 0.357 | 1.33 | 1.33 |
| Pd4–Pd5 | 2.655 | 1 | 0.353 | 1.33 | 1.33 |
| Pd7–Pd9 | 2.655 | 1 | 0.353 | 1.33 | 1.33 |
| Pd3–Pd8 | 2.656 | 1 | 0.352 | 1.33 | 1.33 |
| Pd1–Pd2 | 2.657 | 1 | 0.351 | 1.33 | 1.33 |
| Pd10–Pd5 | 2.664 | 1 | 0.349 | 1.33 | 1.33 |
| Pd6–Pd7 | 2.665 | 1 | 0.349 | 1.33 | 1.33 |
| Pd6–Pd8 | 2.667 | 1 | 0.348 | 1.33 | 1.33 |
| Pd10–Pd2 | 2.667 | 1 | 0.348 | 1.33 | 1.33 |
| Pd4–Pd9 | 2.668 | 1 | 0.351 | 1.33 | 1.33 |
| Pd1–Pd3 | 2.670 | 1 | 0.350 | 1.33 | 1.33 |
| Pd1–Pd4 | 2.671 | 1 | 0.345 | 1.34 | 1.34 |
| Pd3–Pd9 | 2.672 | 1 | 0.345 | 1.34 | 1.34 |
| Fr1–Pd5 | 3.109 | 1 | 0.189 | 1.62 | 1.49 |
| Fr6–Pd7 | 3.115 | 1 | 0.187 | 1.62 | 1.50 |
| Fr5–Pd8 | 3.126 | 1 | 0.184 | 1.63 | 1.50 |
| Fr2–Pd2 | 3.131 | 1 | 0.182 | 1.63 | 1.50 |
| Fr3–Pd1 | 3.251 | 1 | 0.150 | 1.66 | 1.59 |
| Fr4–Pd3 | 3.267 | 1 | 0.146 | 1.67 | 1.60 |
| Fr4–Pd9 | 3.277 | 1 | 0.144 | 1.67 | 1.61 |
| Fr3–Pd4 | 3.291 | 1 | 0.141 | 1.68 | 1.61 |
| Fr4–Pd4 | 3.433 | 1 | 0.112 | 1.75 | 1.68 |
| Fr3–Pd3 | 3.441 | 1 | 0.111 | 1.75 | 1.69 |
| Fr3–Pd9 | 3.451 | 1 | 0.109 | 1.76 | 1.69 |
| Fr4–Pd1 | 3.461 | 1 | 0.108 | 1.77 | 1.70 |
| Fr2–Pd10 | 3.534 | 1 | 0.100 | 1.80 | 1.73 |
| Fr2–Pd7 | 3.540 | 1 | 0.096 | 1.81 | 1.73 |
| Fr5–Pd5 | 3.542 | 1 | 0.096 | 1.81 | 1.74 |
| Fr1–Pd8 | 3.549 | 1 | 0.095 | 1.81 | 1.74 |
| Fr6–Pd2 | 3.550 | 1 | 0.095 | 1.81 | 1.74 |
| Fr2–Pd6 | 3.556 | 1 | 0.096 | 1.81 | 1.74 |
| Fr5–Pd6 | 3.566 | 1 | 0.096 | 1.82 | 1.75 |
| Fr5–Pd10 | 3.572 | 1 | 0.094 | 1.82 | 1.75 |
| Fr6–Pd10 | 3.609 | 1 | 0.090 | 1.84 | 1.77 |
| Fr6–Pd6 | 3.614 | 1 | 0.091 | 1.84 | 1.77 |
| Fr1–Pd6 | 3.631 | 1 | 0.088 | 1.85 | 1.78 |
| Fr1–Pd8 | 3.632 | 1 | 0.086 | 1.85 | 1.78 |
| Fr1–Pd10 | 3.648 | 1 | 0.087 | 1.82 | 1.82 |
| Fr6–Pd2 | 3.656 | 1 | 0.083 | 1.86 | 1.79 |
| Fr5–Pd5 | 3.667 | 1 | 0.082 | 1.87 | 1.80 |
| Fr2–Pd7 | 3.694 | 1 | 0.080 | 1.88 | 1.81 |
| Fr1–Pd3 | 3.844 | 1 | 0.071 | 1.92 | 1.92 |
| Fr6–Pd1 | 3.862 | 1 | 0.069 | 1.93 | 1.93 |
| Fr5–Pd4 | 3.917 | 1 | 0.067 | 1.96 | 1.96 |
| Fr2–Fr3 | 4.374 | 1 | 0.025 | 2.19 | 2.19 |
| Fr4–Fr6 | 4.379 | 1 | 0.025 | 2.19 | 2.19 |
| Fr4–Fr5 | 4.386 | 1 | 0.025 | 2.19 | 2.19 |
| Fr1–Fr3 | 4.397 | 1 | 0.024 | 2.20 | 2.20 |
| Fr1–Fr2 | 4.512 | 1 | 0.022 | 2.26 | 2.26 |
| Fr5–Fr6 | 4.518 | 1 | 0.021 | 2.26 | 2.26 |

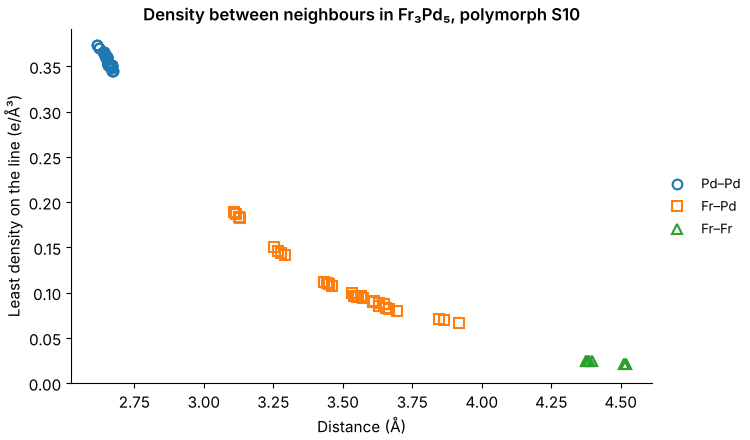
The least electron density on the straight line between each pair of neighbours, against their distance.

This is the density in e/Å³ along the densest contact of each pair of elements, against the share of the way from the first atom to the second.

| Share | Pd–Pd, 2.62 Å | Fr–Pd, 3.11 Å | Fr–Fr, 4.37 Å |
| --- | --- | --- | --- |
| 0.15 | 15.4 | 18.8 | 4.5 |
| 0.20 | 9 | 5.75 | 1.45 |
| 0.25 | 4.29 | 2.22 | 0.652 |
| 0.30 | 1.97 | 1.14 | 0.295 |
| 0.35 | 0.981 | 0.645 | 0.131 |
| 0.40 | 0.574 | 0.38 | 0.0601 |
| 0.45 | 0.415 | 0.245 | 0.0322 |
| 0.50 | 0.374 | 0.192 | 0.0249 |
| 0.55 | 0.415 | 0.203 | 0.032 |
| 0.60 | 0.574 | 0.28 | 0.0597 |
| 0.65 | 0.981 | 0.472 | 0.131 |
| 0.70 | 1.97 | 0.948 | 0.295 |
| 0.75 | 4.29 | 2.18 | 0.652 |
| 0.80 | 9 | 5.41 | 1.45 |
| 0.85 | 15.4 | 11.9 | 4.5 |

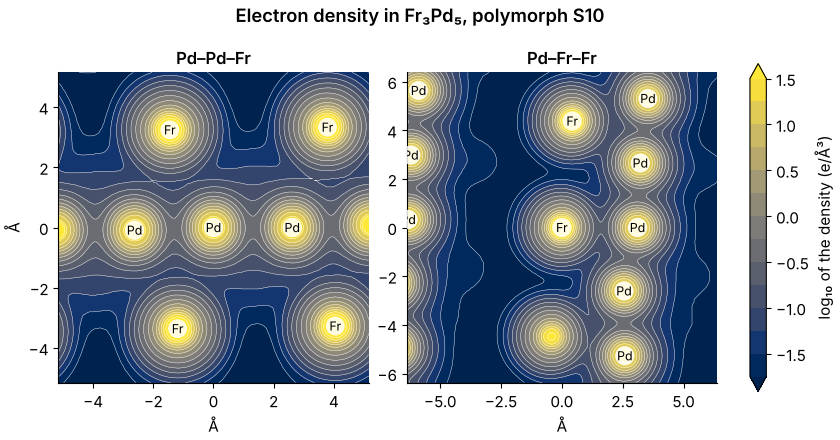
The density of all electrons in planes through Pd–Pd–Fr and Pd–Fr–Fr, with contours a quarter of a decade apart. Atoms within 0.35 Å of a plane are labelled.

The electron localisation function, ELF, is near 1 where electrons pair, 0.5 in a uniform gas, and near 0 between closed shells. It was found from the smooth valence orbitals on a grid of 32×60×70 points, so it is only qualitative near a nucleus, and means nothing inside the cores. These are its values along the same lines.

| Share | Pd–Pd | Fr–Pd | Fr–Fr |
| --- | --- | --- | --- |
| 0.25 | 0.59 | 0.89 | 0.87 |
| 0.30 | 0.45 | 0.88 | 0.79 |
| 0.35 | 0.31 | 0.79 | 0.59 |
| 0.40 | 0.23 | 0.58 | 0.23 |
| 0.45 | 0.21 | 0.28 | 0.04 |
| 0.50 | 0.21 | 0.14 | 0.02 |
| 0.55 | 0.21 | 0.14 | 0.04 |
| 0.60 | 0.23 | 0.21 | 0.22 |
| 0.65 | 0.31 | 0.28 | 0.58 |
| 0.70 | 0.45 | 0.38 | 0.78 |
| 0.75 | 0.59 | 0.52 | 0.87 |

| Pair | Mean ELF where the density is least |
| --- | --- |
| Pd–Pd | 0.21 |
| Fr–Pd | 0.09 |
| Fr–Fr | 0.02 |

Its maxima above 0.6 that lie over 0.45 Å from every nucleus mark bonding pairs, lone pairs, or the closed outer shell of an anion or a cation. One this close to a heavy atom can lie inside its core. In a void with almost no density the function is unreliable. This is the highest beside each site.

| Nearest site | ELF | Fractional position | Distance (Å) | Next nearest | Its distance (Å) |
| --- | --- | --- | --- | --- | --- |
| Fr6 | 0.90 | 0.000 0.767 0.086 | 0.87 | Pd7 | 2.93 |
| Fr1 | 0.90 | 0.938 0.217 0.600 | 0.89 | Pd5 | 2.97 |
| Fr2 | 0.90 | 0.406 0.217 0.271 | 0.87 | Pd6 | 2.95 |
| Fr5 | 0.90 | 0.438 0.767 0.557 | 0.88 | Pd8 | 2.95 |
| Fr3 | 0.90 | 0.156 0.217 0.800 | 0.86 | Pd4 | 2.84 |
| Fr4 | 0.90 | 0.812 0.767 0.871 | 0.88 | Pd9 | 2.84 |
| Pd10 | 0.67 | 0.625 0.533 0.357 | 0.52 | Pd6 | 2.33 |
| Pd1 | 0.67 | 0.250 0.550 0.971 | 0.51 | Pd7 | 2.36 |
| Pd3 | 0.67 | 0.656 0.433 0.729 | 0.51 | Pd4 | 2.43 |
| Pd6 | 0.67 | 0.250 0.450 0.329 | 0.51 | Pd10 | 2.39 |
| Pd9 | 0.67 | 0.844 0.500 0.971 | 0.51 | Pd7 | 2.26 |
| Pd4 | 0.67 | 0.156 0.550 0.714 | 0.54 | Pd8 | 2.38 |
| Pd7 | 0.67 | 0.906 0.433 0.157 | 0.52 | Pd2 | 2.35 |
| Pd2 | 0.67 | 0.406 0.550 0.143 | 0.52 | Pd7 | 2.31 |
| Pd5 | 0.67 | 0.875 0.567 0.571 | 0.53 | Pd4 | 2.42 |
| Pd8 | 0.67 | 0.344 0.433 0.586 | 0.52 | Pd4 | 2.24 |

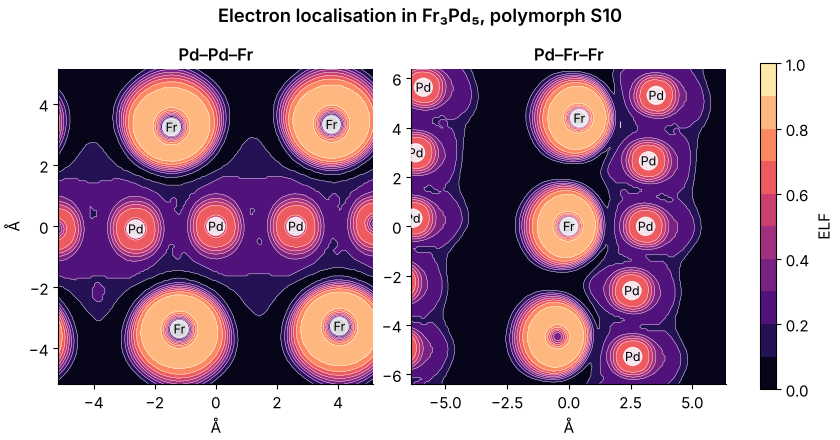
The electron localisation function of the valence electrons in planes through Pd–Pd–Fr and Pd–Fr–Fr. Atoms within 0.35 Å of a plane are labelled, and values inside their cores mean nothing. Any specks or ragged edges where the density is low are numerical noise.

VASP averages an electron's electrostatic energy in the smooth density over a small sphere round each nucleus. Between atoms of one element, a lower energy tends to bind the core electrons more tightly. It isn't a core level, which also feels exchange and correlation, and the true shape of the atom's own shells inside its sphere. So calculated core levels can split by more or less. These are VASP's values in eV, with the atoms in order of atomic number.

```
 average (electrostatic) potential at core
       1 -98.5369       2 -98.5576       3 -98.5382       4 -98.5348       5 -98.5727
       6 -98.5133       7 -98.5689       8 -98.5615       9 -98.5334      10 -98.5142
      11 -57.1237      12 -57.1250      13 -57.1411      14 -57.1458      15 -57.1236
      16 -57.1236
```

| Site | Energy at the core (eV) | Below the element's mean (eV) | Madelung potential of the Bader charges (V) |
| --- | --- | --- | --- |
| Fr1 | -57.124 | -0.01 | -3.00 |
| Fr2 | -57.125 | -0.01 | -3.01 |
| Fr3 | -57.141 | +0.01 | -2.98 |
| Fr4 | -57.146 | +0.02 | -2.97 |
| Fr5 | -57.124 | -0.01 | -3.01 |
| Fr6 | -57.124 | -0.01 | -3.00 |
| Pd1 | -98.537 | -0.01 | -2.18 |
| Pd2 | -98.558 | +0.01 | -2.06 |
| Pd3 | -98.538 | 0.00 | -2.18 |
| Pd4 | -98.535 | -0.01 | -2.21 |
| Pd5 | -98.573 | +0.03 | -2.04 |
| Pd6 | -98.513 | -0.03 | -2.18 |
| Pd7 | -98.569 | +0.03 | -2.05 |
| Pd8 | -98.561 | +0.02 | -2.04 |
| Pd9 | -98.533 | -0.01 | -2.21 |
| Pd10 | -98.514 | -0.03 | -2.18 |

The Madelung potentials are Ewald sums over point charges at the other nuclei. A higher one binds electrons more tightly, but it leaves out the atom's own charge and the shapes of its neighbours, so it need not follow small shifts. Their energy, E = ½ Σ qV, is -0.09 eV per atom with the Bader charges.

## Thermal conductivity of the lattice of polymorph S10

The potential here is PET-MAD (pet-mad-s v1.6.0), an open one that learned r²SCAN and covers these elements. It has no spin–orbit coupling, and no bar covers that. Fr is given a mass of 223.02, and the heat and damage of radioactive decay are left out.

Phonons carry heat in two ways. Each mode travels as a particle until it is scattered, which gives κ = Σ c·v·v·τ/V from its heat capacity c, group velocity v and lifetime τ. Where branches lie closer together than their widths, heat also passes between them like a wave. That second part, the coherence, comes from the terms of the Green–Kubo formula that join two different branches at one wave vector, each weighted by a Lorentzian of their difference in frequency with the sum of their widths. It is negligible in simple crystals, but its share grows with temperature, and it can dominate in large or soft cells. Both need the modes' widths, and so the cubic part of the energy.

### Polymorph S10

The structure (16 atoms in the primitive cell) is at rest in the potential, and its harmonic constants come from a supercell of 160 atoms.

#### How anharmonic it is

Six supercells were drawn at each temperature from the harmonic phonons' own distribution of displacements, with zero-point motion and without modes under 0.3 THz. The measure is the rms of the force that the harmonic constants miss, over the rms of the whole force. Perturbation theory is taken here to be rough where that passes 0.4.

| T (K) | All atoms | Pd | Fr |
| --- | --- | --- | --- |
| 100 | 0.218 | 0.191 | 0.358 |
| 300 | 0.311 | 0.287 | 0.429 |
| 600 | 0.401 | 0.384 | 0.499 |

#### Third-order force constants

Each atom of the primitive cell was moved by ±0.03 Å along each axis, together with each atom within 6.70 Å of it, in a supercell of 64 atoms. That took 18,288 supercells. From the force F on a third atom, Φ = −[F(+,+) − F(+,−) − F(−,+) + F(−,−)]/(4h²), where h is the step. The constants were kept for the 9,460 ordered sets of three atoms, the first in the primitive cell, that all lie within that range of one another. They should not depend on the order of the three, and averaging over the orders changed them by 0.58%. They should also sum to zero over any one atom, since moving the whole crystal costs nothing. The cut-off breaks that rule slightly, and restoring it changed them by 2.11%.

#### Widths

A mode decays into two others, or merges with one, at a rate given by the golden rule, and its width is that rate over 2π. The sum runs over a mesh of 504 wave vectors, of which 254 are distinct, with tetrahedra for the conservation of energy. Natural isotopes add a width that doesn't depend on temperature. Widths here are full widths in THz, and a lifetime is τ = 1/(2π × width). These are the optical modes at Γ. The rule fails for a mode that is wider than its frequency, and overstates the isotopes' width in a flat branch.

| Mode | THz | Width at 100 K | 300 K | 600 K | From isotopes | Lifetime at 300 K (ps) |
| --- | --- | --- | --- | --- | --- | --- |
| 4 | 0.37 | overdamped | overdamped | overdamped | 0.0000 | overdamped |
| 5 | 0.53 | overdamped | overdamped | overdamped | 0.0000 | overdamped |
| 6 | 0.61 | overdamped | overdamped | overdamped | 0.0000 | overdamped |
| 7 | 0.76 | overdamped | overdamped | overdamped | 0.0000 | overdamped |
| 8 | 0.79 | overdamped | overdamped | overdamped | 0.0000 | overdamped |
| 9 | 0.85 | 0.6116 | overdamped | overdamped | 0.0000 | overdamped |
| 10 | 0.92 | 0.5393 | overdamped | overdamped | 0.0000 | overdamped |
| 11 | 1.07 | 0.8205 | overdamped | overdamped | 0.0000 | overdamped |
| 12 | 1.10 | 0.6644 | overdamped | overdamped | 0.0000 | overdamped |
| 13 | 1.14 | 0.6223 | overdamped | overdamped | 0.0000 | overdamped |
| 14 | 1.18 | 0.5528 | overdamped | overdamped | 0.0000 | overdamped |
| 15 | 1.26 | 0.4987 | overdamped | overdamped | 0.0000 | overdamped |
| 16 | 1.30 | 0.6348 | overdamped | overdamped | 0.0000 | overdamped |
| 17 | 1.41 | 0.6040 | overdamped | overdamped | 0.0000 | overdamped |
| 18 | 1.70 | 0.5761 | overdamped | overdamped | 0.0003 | overdamped |
| 19 | 1.91 | 0.4876 | 1.4564 | overdamped | 0.0003 | 0.109 |
| 20 | 1.97 | 0.4451 | 1.3314 | overdamped | 0.0015 | 0.119 |
| 21 | 1.99 | 0.2064 | 0.6241 | 1.2494 | 0.0005 | 0.255 |
| 22 | 2.04 | 0.5231 | 1.5706 | overdamped | 0.0001 | 0.101 |
| 23 | 2.20 | 0.4140 | 1.2443 | overdamped | 0.0019 | 0.128 |
| 24 | 2.30 | 0.3224 | 0.9650 | 1.9297 | 0.0001 | 0.165 |
| 25 | 2.47 | 0.1157 | 0.3479 | 0.6961 | 0.0006 | 0.457 |
| 26 | 2.60 | 0.1158 | 0.3500 | 0.7008 | 0.0034 | 0.450 |
| 27 | 2.64 | 0.2262 | 0.6796 | 1.3598 | 0.0024 | 0.233 |
| 28 | 2.66 | 0.3239 | 0.9712 | 1.9428 | 0.0029 | 0.163 |
| 29 | 2.73 | 0.1125 | 0.3373 | 0.6747 | 0.0025 | 0.468 |
| 30 | 2.81 | 0.1765 | 0.5265 | 1.0525 | 0.0019 | 0.301 |
| 31 | 2.88 | 0.2370 | 0.7123 | 1.4254 | 0.0014 | 0.223 |
| 32 | 3.07 | 0.1445 | 0.4353 | 0.8714 | 0.0012 | 0.365 |
| 33 | 3.70 | 0.0770 | 0.2436 | 0.4901 | 0.0034 | 0.644 |
| 34 | 3.75 | 0.0800 | 0.2581 | 0.5205 | 0.0026 | 0.610 |
| 35 | 3.83 | 0.0593 | 0.1937 | 0.3912 | 0.0022 | 0.812 |
| 36 | 4.12 | 0.0727 | 0.2297 | 0.4622 | 0.0013 | 0.689 |
| 37 | 4.22 | 0.0761 | 0.2277 | 0.4555 | 0.0022 | 0.692 |
| 38 | 4.22 | 0.0839 | 0.2610 | 0.5243 | 0.0028 | 0.603 |
| 39 | 4.61 | 0.0629 | 0.1827 | 0.3643 | 0.0007 | 0.868 |
| 40 | 4.71 | 0.0696 | 0.2126 | 0.4262 | 0.0019 | 0.742 |
| 41 | 4.74 | 0.0619 | 0.1868 | 0.3740 | 0.0015 | 0.845 |
| 42 | 5.78 | 0.1635 | 0.4648 | 0.9246 | 0.0016 | 0.341 |
| 43 | 6.16 | 0.1589 | 0.4361 | 0.8643 | 0.0216 | 0.348 |
| 44 | 6.46 | 0.1359 | 0.3697 | 0.7319 | 0.0102 | 0.419 |
| 45 | 6.55 | 0.1275 | 0.3431 | 0.6785 | 0.0042 | 0.458 |
| 46 | 6.58 | 0.1073 | 0.2861 | 0.5652 | 0.0067 | 0.543 |
| 47 | 6.70 | 0.0903 | 0.2424 | 0.4792 | 0.0205 | 0.605 |
| 48 | 6.95 | 0.1195 | 0.3200 | 0.6323 | 0.0185 | 0.470 |

Over the whole mesh at 300 K, with the branches numbered by frequency and the means weighted by heat capacity:

| Branch | Mean THz | Heat capacity (kJ/(m³ K)) | Mean speed (km/s) | Mean width (THz) | Particle conductivity (mW/(m K)) |
| --- | --- | --- | --- | --- | --- |
| 1 | 0.30 | 20.5 | 0.933 | overdamped | 0.7 |
| 2 | 0.39 | 23.8 | 0.694 | overdamped | 0.5 |
| 3 | 0.52 | 23.9 | 0.442 | overdamped | 0.3 |
| 4 | 0.60 | 24.0 | 0.406 | overdamped | 0.1 |
| 5 | 0.66 | 24.0 | 0.438 | overdamped | 0.1 |
| 6 | 0.73 | 24.0 | 0.410 | overdamped | 0.1 |
| 7 | 0.81 | 24.0 | 0.317 | overdamped | 0.1 |
| 8 | 0.88 | 24.0 | 0.331 | overdamped | 0.1 |
| 9 | 0.94 | 24.0 | 0.320 | overdamped | 0.1 |
| 10 | 1.01 | 23.9 | 0.285 | overdamped | 0.1 |
| 11 | 1.07 | 23.9 | 0.388 | overdamped | 0.2 |
| 12 | 1.15 | 23.9 | 0.435 | overdamped | 0.2 |
| 13 | 1.25 | 23.9 | 0.428 | overdamped | 0.2 |
| 14 | 1.32 | 23.9 | 0.405 | overdamped | 0.1 |
| 15 | 1.38 | 23.9 | 0.399 | overdamped | 0.1 |
| 16 | 1.46 | 23.9 | 0.432 | overdamped | 0.2 |
| 17 | 1.55 | 23.9 | 0.533 | overdamped | 0.4 |
| 18 | 1.68 | 23.9 | 0.521 | 1.5223 | 0.5 |
| 19 | 1.81 | 23.8 | 0.440 | 1.2810 | 0.3 |
| 20 | 1.90 | 23.8 | 0.519 | 1.1635 | 0.4 |
| 21 | 2.02 | 23.8 | 0.602 | 1.0933 | 0.8 |
| 22 | 2.12 | 23.8 | 0.658 | 1.0593 | 1.0 |
| 23 | 2.23 | 23.7 | 0.539 | 0.9793 | 0.5 |
| 24 | 2.33 | 23.7 | 0.512 | 0.9510 | 0.7 |
| 25 | 2.43 | 23.7 | 0.405 | 0.7776 | 0.5 |
| 26 | 2.54 | 23.7 | 0.414 | 0.6082 | 0.6 |
| 27 | 2.62 | 23.6 | 0.331 | 0.6013 | 0.4 |
| 28 | 2.67 | 23.6 | 0.307 | 0.5664 | 0.3 |
| 29 | 2.75 | 23.6 | 0.515 | 0.6187 | 1.3 |
| 30 | 2.88 | 23.6 | 0.666 | 0.4613 | 2.1 |
| 31 | 3.14 | 23.5 | 1.095 | 0.4093 | 5.6 |
| 32 | 3.25 | 23.5 | 1.098 | 0.3199 | 6.9 |
| 33 | 3.54 | 23.4 | 1.327 | 0.2920 | 9.2 |
| 34 | 3.72 | 23.3 | 1.137 | 0.2517 | 8.6 |
| 35 | 3.90 | 23.2 | 1.350 | 0.2488 | 12.5 |
| 36 | 4.14 | 23.1 | 1.352 | 0.2273 | 13.9 |
| 37 | 4.28 | 23.1 | 1.478 | 0.2309 | 15.4 |
| 38 | 4.47 | 23.0 | 1.526 | 0.2152 | 16.7 |
| 39 | 4.68 | 22.9 | 1.465 | 0.2243 | 15.4 |
| 40 | 5.05 | 22.7 | 1.629 | 0.2110 | 20.3 |
| 41 | 5.35 | 22.6 | 1.668 | 0.2378 | 20.7 |
| 42 | 5.66 | 22.4 | 1.153 | 0.2962 | 11.0 |
| 43 | 5.94 | 22.3 | 1.183 | 0.2910 | 9.9 |
| 44 | 6.14 | 22.2 | 0.920 | 0.3189 | 4.9 |
| 45 | 6.29 | 22.1 | 0.706 | 0.3083 | 2.6 |
| 46 | 6.44 | 22.0 | 0.606 | 0.3169 | 1.7 |
| 47 | 6.54 | 21.9 | 0.675 | 0.3130 | 2.0 |
| 48 | 6.64 | 21.9 | 0.722 | 0.3409 | 2.1 |

The heat capacity comes to 1.12 MJ/(m³ K), and the last column to 0.192 W/(m K). The mean mode moves at 0.72 km/s. Weighted by the particle conductivity, the median speed is 1.87 km/s, the median lifetime 0.71 ps and the median mean free path 1.3 nm.

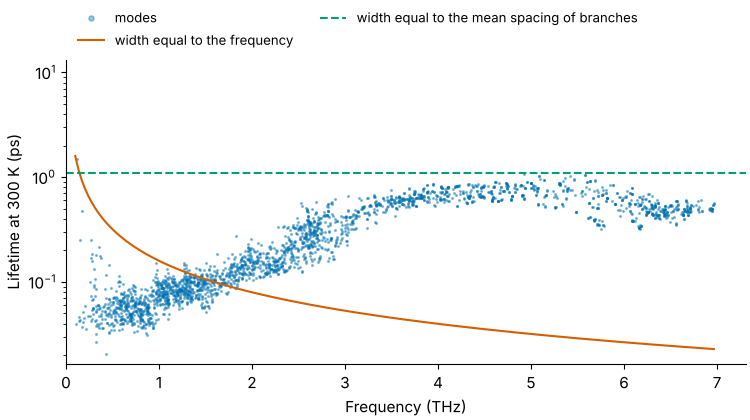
The lifetimes at 300 K of 2,500 modes of S10, picked at random from the mesh's distinct wave vectors. Modes below the dashed line overlap their neighbours, as do some above it where branches crowd. Below the solid line a mode would hardly oscillate, and 866 of those drawn lie there.

#### The conductivity

Conductivities are in W/(m K). x, y and z are the Cartesian axes in which the conventional cell's unit vectors are a = (−0.995, 0.096, −0.012), b = (−0.087, −0.996, −0.022), c = (0.140, 0.074, 0.987).

| T (K) | xx | yy | zz | yz | xz | xy | Mean as particles | Mean between branches | Mean in total | Width ÷ frequency, capped at 100%, mean by heat capacity |
| --- | --- | --- | --- | --- | --- | --- | --- | --- | --- | --- |
| 50 | 0.663 | 0.082 | 0.538 | 0.033 | 0.056 | −0.048 | 0.317 | 0.110 | 0.428 | 30.0% |
| 100 | 0.828 | 0.090 | 0.708 | 0.048 | 0.063 | −0.064 | 0.401 | 0.141 | 0.542 | 36.0% |
| 150 | 0.705 | 0.090 | 0.630 | 0.042 | 0.051 | −0.054 | 0.332 | 0.143 | 0.475 | 40.5% |
| 200 | 0.593 | 0.088 | 0.548 | 0.036 | 0.041 | −0.045 | 0.271 | 0.139 | 0.410 | 44.2% |
| 300 | 0.449 | 0.082 | 0.434 | 0.028 | 0.027 | −0.033 | 0.192 | 0.130 | 0.322 | 49.6% |
| 400 | 0.366 | 0.077 | 0.365 | 0.024 | 0.019 | −0.026 | 0.147 | 0.122 | 0.269 | 53.4% |
| 500 | 0.312 | 0.071 | 0.318 | 0.021 | 0.013 | −0.022 | 0.119 | 0.114 | 0.234 | 56.6% |
| 600 | 0.274 | 0.066 | 0.283 | 0.018 | 0.010 | −0.020 | 0.100 | 0.108 | 0.208 | 59.2% |
| 750 | 0.235 | 0.060 | 0.246 | 0.016 | 0.006 | −0.017 | 0.080 | 0.100 | 0.180 | 62.3% |
| 900 | 0.207 | 0.056 | 0.218 | 0.014 | 0.003 | −0.015 | 0.067 | 0.093 | 0.160 | 64.8% |

At 300 K the principal values are 0.0769, 0.419 and 0.470, and the terms between branches give 40% of the mean. From 300 to 600 K the mean goes as T to the power −0.63, where particles with a classical heat capacity would give −1. The value at 50 K hangs on few modes, and is the least sure.

With the heat capacity C, the mean conductivity gives the diffusivity κ/C, which sets how fast a change of temperature spreads, and the effusivity √(κC), which sets how much heat a surface takes up.

| T (K) | κ (W/(m K)) | C (MJ/(m³ K)) | Diffusivity (mm²/s) | Effusivity (W √s/(m² K)) |
| --- | --- | --- | --- | --- |
| 100 | 0.542 | 0.953 | 0.569 | 720 |
| 300 | 0.322 | 1.12 | 0.287 | 600 |
| 600 | 0.208 | 1.14 | 0.182 | 490 |

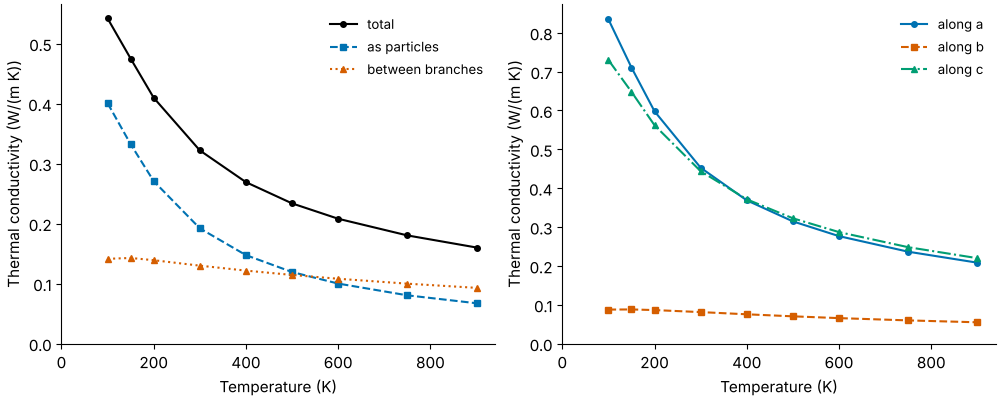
The lattice's thermal conductivity of S10, from the first run (on a mesh, with Lorentzian lines), as the mean over directions with its two parts (left), and in total along the conventional cell's axes (right).

#### Which phonons carry it

| Frequency (THz) | Particle conductivity at 300 K (mW/(m K)) |
| --- | --- |
| 0.00 to 0.35 | 0.8 |
| 0.35 to 0.70 | 0.9 |
| 0.70 to 1.05 | 0.4 |
| 1.05 to 1.39 | 0.7 |
| 1.39 to 1.74 | 1.0 |
| 1.74 to 2.09 | 2.0 |
| 2.09 to 2.44 | 2.0 |
| 2.44 to 2.79 | 2.3 |
| 2.79 to 3.14 | 4.7 |
| 3.14 to 3.48 | 12.0 |
| 3.48 to 3.83 | 20.5 |
| 3.83 to 4.18 | 21.2 |
| 4.18 to 4.53 | 24.7 |
| 4.53 to 4.88 | 20.3 |
| 4.88 to 5.23 | 24.1 |
| 5.23 to 5.57 | 23.1 |
| 5.57 to 5.92 | 14.7 |
| 5.92 to 6.27 | 9.0 |
| 6.27 to 6.62 | 5.8 |
| 6.62 to 6.97 | 1.8 |

| Mean free path up to (nm) | Share of the particle conductivity |
| --- | --- |
| 0.030 | 0.3% |
| 0.060 | 0.9% |
| 0.12 | 2.2% |
| 0.24 | 4.0% |
| 0.48 | 9.7% |
| 0.96 | 28.9% |
| 1.9 | 76.5% |

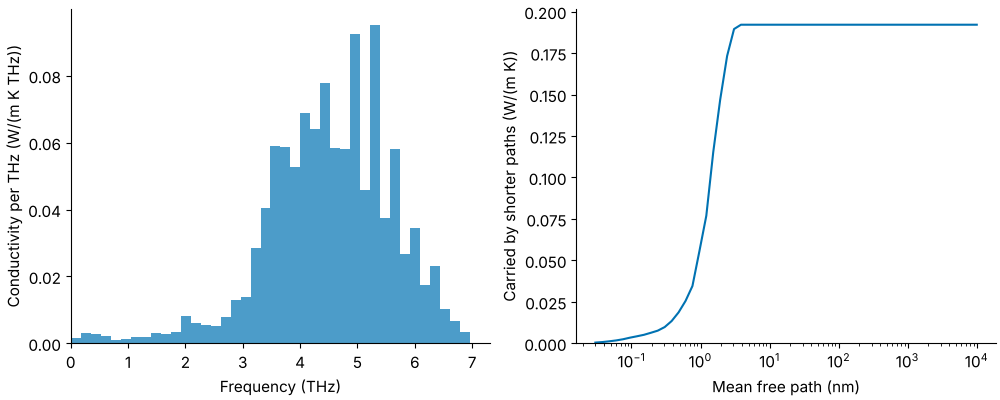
Which phonons of S10 carry the particle part of the conductivity at 300 K, by frequency (left) and accumulated over mean free path (right). Half of it comes from under 4.6 THz, and half from paths shorter than 1.3 nm.

Walls a distance L apart add a rate of about v/L to each mode. This is the mean conductivity with them, taking the terms between branches as unchanged, beside that of an isotopically pure crystal.

| T (K) | Large crystal | L = 10 nm | L = 30 nm | L = 100 nm | L = 1,000 nm | No isotopes |
| --- | --- | --- | --- | --- | --- | --- |
| 100 | 0.542 | 0.434 | 0.496 | 0.527 | 0.540 | 0.553 |
| 300 | 0.322 | 0.299 | 0.313 | 0.319 | 0.322 | 0.324 |
| 600 | 0.208 | 0.202 | 0.206 | 0.207 | 0.208 | 0.209 |

#### Convergence

At 300 K, as means over directions in W/(m K):

| Run | Wave vectors | Range of the constants (Å) | As particles | Between branches | Total |
| --- | --- | --- | --- | --- | --- |
| Main | 504 | 6.70 | 0.192 | 0.130 | 0.322 |
| Coarser mesh | 180 | 6.70 | 0.200 | 0.124 | 0.324 |
| Coarser mesh and shorter range | 180 | 5.49 | 0.204 | 0.125 | 0.329 |

The potential was tested against r²SCAN+rVV10 in a cell of 16 atoms of S10, at rest and with every atom moved at random by about 0.06 Å along each axis, one way and then the opposite way. The part of the forces that changes sign is harmonic, and the part that keeps its sign is anharmonic.

| Part | DFT's rms force (eV/Å) | The potential's over DFT's, by least squares | Rms miss |
| --- | --- | --- | --- |
| Harmonic | 0.5622 | 1.04 | 8% |
| Anharmonic | 0.0608 | 1.11 | 20% |

The runs' differences give an error bar on the mean at 300 K. Where the finer mesh gives more, what a mesh misses is taken to go as its spacing. The particle part goes as the harmonic constants to the power 3.5, over the square of the cubic ones, and the coherence roughly as the root of the harmonic ones. Scaling each set to match DFT's forces gives the last two rows.

| Source | Arithmetic | Change (W/(m K)) |
| --- | --- | --- |
| Mesh | 0.324 − 0.322 | 0.002 |
| Range of the constants | 0.329 − 0.324 | 0.005 |
| The potential against DFT, in the particle part | 0.192 × (1.11²/1.04^3.5 − 1) | 0.014 |
| The potential against DFT, in the coherence | 0.130 × (1/√1.04 − 1) | −0.003 |

The root of the sum of their squares is 0.015 W/(m K).

A finite mesh misses the longest sound waves, and relaxation times treat collisions that keep the crystal momentum as if they resisted the flow. Both tend to make the value too low, and leaving out four-phonon scattering and defects makes it too high.

### The polymorph's values

At 300 K the mean is 0.322 ± 0.015 W/(m K). That bar is the mean's alone, and covers the mesh and the range of the third-order constants, and the potential's difference from DFT. It doesn't cover the harmonic supercell's size, four-phonon scattering, the shift of frequencies with temperature or defects, which may matter more.

At 300 K S10 conducts 0.453, 0.0810 and 0.444 W/(m K) along its conventional axes a, b and c. Half of its particle part comes from mean free paths under 1.3 nm, and grains of 30 nm would bring the mean down to 0.313 W/(m K).

In S10 the modes' widths at 300 K average 50% of their frequencies, counting none as over 100%, and modes wider than their frequency hold 34.7% of the heat capacity. The theory takes the widths to be small, so the value is far rougher than its bar. This is the lattice's part alone. If it is a metal, as in the DFT that relaxed it, the electrons carry heat too and scatter the phonons, and both are left out. With the force constants interpolated between the supercell's own wave vectors, S10 has imaginary modes down to 0.26i THz, which are left out of any sum that meets them. At q = (−1/2, −1/2, 1/2) in the conventional cell's reciprocal axes, interpolation gives 0.26i THz, and a supercell that holds that wave vector gives 0.26i THz. So the potential has a weak instability there, and values that hang on the lowest modes are unsure. In S10 40% of the rms force at 600 K isn't harmonic, so its values at that temperature and above are rough. For Fr in S10 43% of the rms force isn't harmonic at 300 K, so that element's motion is rough from there. The values are for a perfect crystal, and assume that the phase survives at each temperature.

The terms between branches here have Lorentzian lines, which overstate the pairs of modes that lie far apart in frequency. A rough test took the modes as damped oscillators instead, with 16 wave vectors, a small supercell and the widths found before. At 300 K it lowers the mean conductivity of S10 by 9%, or 47% in the worst direction. So the values with Lorentzians are probably too high by about that much, which their bars don't cover.

These values are the first run's, whose Lorentzian lines overstate the terms between branches. Those of the later run, with no mesh and with damped oscillators, replace them.

Further known sources of error: the Lorentzian lines, which overstate the terms between branches.

## Powder patterns and thermal motion of polymorph S10

DFT here is VASP in r²SCAN+rVV10.

The potential here is PET-MAD (pet-mad-s v1.6.0), an open one that learned r²SCAN and covers these elements. It has no spin–orbit coupling, and no bar covers that. Fr is given a mass of 223.02, and the heat and damage of radioactive decay are left out.

A powder pattern is how a laboratory would recognise the phase. The lines' places follow from the cell by Bragg's law, λ = 2d sin θ, and their strengths from the structure factor F = Σ f·exp(−2π² g·U·g)·exp(2πi g·r), summed over the atoms. Here g is the reciprocal vector of length 1/d, r an atom's place, U its tensor of mean square displacements, and f its scattering strength. For X-rays f starts at the atomic number and falls with sin θ/λ, and for neutrons it's a fixed length, which doesn't grow with the atomic number. Both come from standard tables for neutral, natural atoms. The wavelength is set to λ = 1.5406 Å (copper Kα₁) throughout.

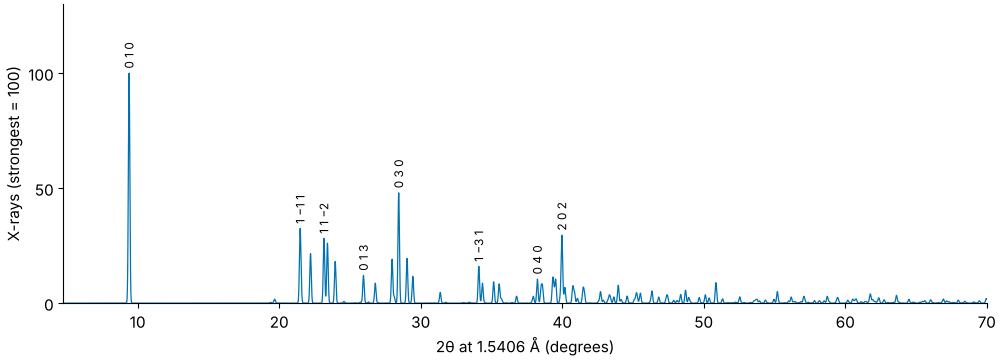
The calculated powder pattern of S10, for X-rays. Lines are given a full width of 0.12°, and some strong peaks are labelled, in the conventional cell of S10, by the reflection that adds the most at their top.

### Polymorph S10

DFT's static cell, in P1, has a = 5.240, b = 9.434 and c = 11.525 Å, with α = 94.4°, β = 97.6° and γ = 90.2°. No thermal expansion could be calculated for it, so that cell is used, and a warm sample's lines would shift.

#### Thermal motion

An atom of mass m has U = Σ E·e·e*/(m·ω²), averaged over the mesh's wave vectors and summed over the branches, where E is a mode's energy with its zero-point part and e the atom's part of its eigenvector. These come from PET-MAD's harmonic phonons, on a mesh of 16×8×8. A finite mesh misses a little of the longest waves' motion. At 300 K the distinct sites have the following, in Å², with B = 8π²U for the mean.

| Element and Wyckoff letter | x | y | z | Least U | Middle | Greatest | Mean U | B |
| --- | --- | --- | --- | --- | --- | --- | --- | --- |
| Pd a | 0.7084 | 0.4843 | 0.9429 | 0.0073 | 0.0087 | 0.0346 | 0.0169 | 1.33 |
| Pd a | 0.5031 | 0.4726 | 0.1409 | 0.0078 | 0.0094 | 0.0358 | 0.0177 | 1.40 |
| Pd a | 0.4072 | 0.5289 | 0.7438 | 0.0070 | 0.0086 | 0.0455 | 0.0204 | 1.61 |
| Pd a | 0.9059 | 0.4893 | 0.7410 | 0.0070 | 0.0087 | 0.0466 | 0.0208 | 1.64 |
| Pd a | 0.1103 | 0.4735 | 0.5417 | 0.0075 | 0.0100 | 0.0361 | 0.0179 | 1.41 |
| Pd a | 0.8079 | 0.5103 | 0.3436 | 0.0072 | 0.0092 | 0.0582 | 0.0249 | 1.96 |
| Pd a | 0.0045 | 0.5414 | 0.1452 | 0.0076 | 0.0091 | 0.0402 | 0.0189 | 1.50 |
| Pd a | 0.6116 | 0.5435 | 0.5460 | 0.0075 | 0.0104 | 0.0363 | 0.0181 | 1.43 |
| Pd a | 0.2097 | 0.5276 | 0.9460 | 0.0073 | 0.0088 | 0.0368 | 0.0176 | 1.39 |
| Pd a | 0.3071 | 0.5047 | 0.3433 | 0.0071 | 0.0090 | 0.0719 | 0.0293 | 2.32 |
| Fr a | 0.1206 | 0.8022 | 0.5340 | 0.0247 | 0.0429 | 0.0641 | 0.0439 | 3.47 |
| Fr a | 0.5033 | 0.8010 | 0.2054 | 0.0243 | 0.0343 | 0.1165 | 0.0584 | 4.61 |
| Fr a | 0.8078 | 0.8041 | 0.8699 | 0.0267 | 0.0410 | 0.1324 | 0.0667 | 5.27 |
| Fr a | 0.2935 | 0.2108 | 0.8204 | 0.0244 | 0.0432 | 0.1391 | 0.0689 | 5.44 |
| Fr a | 0.6092 | 0.2146 | 0.4866 | 0.0245 | 0.0519 | 0.0552 | 0.0439 | 3.46 |
| Fr a | 0.9924 | 0.2128 | 0.1575 | 0.0273 | 0.0339 | 0.0963 | 0.0525 | 4.14 |

| T (K) | Mean U of Pd | Mean U of Fr |
| --- | --- | --- |
| 0 | 0.0019 | 0.0025 |
| 100 | 0.0071 | 0.0187 |
| 200 | 0.0136 | 0.0372 |
| 300 | 0.0202 | 0.0557 |
| 400 | 0.0269 | 0.0742 |
| 600 | 0.0403 | 0.1113 |
| 900 | 0.0604 | 0.1670 |

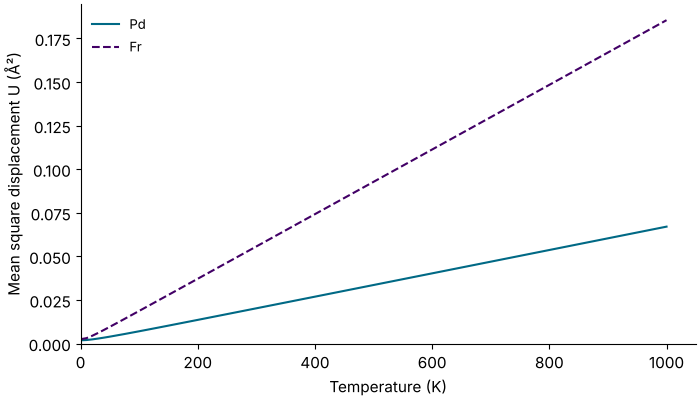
The harmonic mean square displacement along one direction in S10, averaged over directions and over each element's atoms. What remains at 0 K is zero-point motion.

#### The strongest X-ray line, worked through

For 0 1 0, d = 9.4060 Å, so 2θ = 9.39° and sin θ/λ = 0.0532 per Å. Each element's sum is over its atoms in the calculated cell of 16, and holds their phases and thermal factors.

| Element | f (electrons) | Sum, real part | Imaginary part |
| --- | --- | --- | --- |
| Pd | 45.13 | −9.763 | −0.468 |
| Fr | 85.13 | 1.657 | 0.079 |

Adding f times each sum gives |F| = 299.9 electrons. The line's strength is |F|² times the number of equivalent reflections, 2, times the Lorentz and polarisation factor (1 + cos²2θ)/(sin²θ·cos θ) = 295.2.

#### Lines

From 2θ = 3.1° to 70°, 94 distinct reflections reach 1% of the strongest for X-rays. Reflections that overlap are listed apart.

| h k l | d (Å) | 2θ (°) | Equivalents | X-ray F (electrons) | X-ray strength (strongest = 100) |
| --- | --- | --- | --- | --- | --- |
| 0 1 0 | 9.4060 | 9.39 | 2 | 299.9 | 100.0 |
| 1 0 1 | 4.5066 | 19.68 | 2 | 80.5 | 1.6 |
| 1 −1 1 | 4.1333 | 21.48 | 2 | 392.9 | 31.8 |
| 1 0 −2 | 4.1181 | 21.56 | 2 | 108.9 | 2.4 |
| 1 1 1 | 3.9984 | 22.22 | 2 | 334.6 | 21.5 |
| 1 1 −2 | 3.8365 | 23.17 | 2 | 400.1 | 28.2 |
| 0 0 3 | 3.7970 | 23.41 | 2 | 389.1 | 26.1 |
| −1 1 2 | 3.7114 | 23.96 | 2 | 332.3 | 18.1 |
| 0 1 3 | 3.4299 | 25.96 | 2 | 292.6 | 11.9 |
| 1 −2 1 | 3.3253 | 26.79 | 2 | 258.9 | 8.7 |
| 1 2 1 | 3.1868 | 27.98 | 2 | 401.6 | 19.1 |
| 1 2 −2 | 3.1699 | 28.13 | 2 | 153.7 | 2.8 |
| 0 3 0 | 3.1353 | 28.44 | 2 | 648.3 | 48.0 |
| 0 2 −3 | 3.0730 | 29.03 | 2 | 421.8 | 19.4 |
| −1 2 2 | 3.0312 | 29.44 | 2 | 331.2 | 11.6 |
| 0 2 3 | 2.8485 | 31.38 | 2 | 223.6 | 4.6 |
| 1 −3 1 | 2.6267 | 34.11 | 2 | 449.8 | 15.6 |
| 2 0 −1 | 2.6078 | 34.36 | 2 | 338.5 | 8.7 |
| 1 3 −2 | 2.5507 | 35.16 | 2 | 358.5 | 9.3 |
| 1 3 1 | 2.5238 | 35.54 | 2 | 342.8 | 8.3 |
| 0 3 −3 | 2.5152 | 35.67 | 2 | 126.8 | 1.1 |
| −1 3 2 | 2.4421 | 36.77 | 2 | 213.9 | 3.0 |
| 1 0 4 | 2.3687 | 37.96 | 2 | 216.8 | 2.9 |
| 0 4 0 | 2.3515 | 38.24 | 2 | 417.8 | 10.5 |
| 1 −1 4 | 2.3364 | 38.50 | 2 | 328.0 | 6.4 |
| 0 3 3 | 2.3306 | 38.60 | 2 | 346.2 | 7.1 |
| 2 0 −3 | 2.2891 | 39.33 | 2 | 412.2 | 9.6 |
| 2 2 −1 | 2.2844 | 39.41 | 2 | 285.7 | 4.6 |
| 0 0 5 | 2.2782 | 39.52 | 2 | 350.3 | 6.9 |
| −2 2 1 | 2.2768 | 39.55 | 2 | 254.9 | 3.6 |
| 1 1 4 | 2.2595 | 39.87 | 2 | 197.3 | 2.1 |
| 0 1 −5 | 2.2545 | 39.96 | 2 | 338.0 | 6.2 |
| 2 0 2 | 2.2533 | 39.98 | 2 | 657.8 | 23.5 |
| −1 2 4 | 2.2463 | 40.11 | 2 | 136.8 | 1.0 |
| 2 1 −3 | 2.2420 | 40.19 | 2 | 348.9 | 6.5 |
| 2 −1 2 | 2.2127 | 40.74 | 2 | 370.6 | 7.2 |
| −2 1 3 | 2.2067 | 40.86 | 2 | 297.4 | 4.6 |
| 1 0 −5 | 2.1957 | 41.07 | 2 | 201.3 | 2.1 |
| 0 1 5 | 2.1760 | 41.46 | 2 | 336.0 | 5.7 |
| 1 1 −5 | 2.1716 | 41.55 | 2 | 273.9 | 3.7 |
| 0 2 −5 | 2.1156 | 42.70 | 2 | 325.4 | 5.0 |
| −1 1 5 | 2.1064 | 42.90 | 2 | 166.2 | 1.3 |
| 1 3 −4 | 2.0916 | 43.22 | 2 | 148.0 | 1.0 |
| 2 2 −3 | 2.0868 | 43.32 | 2 | 255.4 | 3.0 |
| 1 4 −2 | 2.0829 | 43.41 | 2 | 204.1 | 1.9 |
| 0 4 −3 | 2.0723 | 43.64 | 2 | 245.9 | 2.7 |
| 2 0 −4 | 2.0590 | 43.94 | 2 | 229.5 | 2.3 |
| 1 2 4 | 2.0579 | 43.96 | 2 | 356.9 | 5.6 |
| 1 4 1 | 2.0493 | 44.16 | 2 | 188.7 | 1.6 |
| −2 2 3 | 2.0308 | 44.58 | 2 | 259.2 | 2.9 |
| 2 3 −1 | 2.0088 | 45.10 | 2 | 194.0 | 1.6 |
| −1 4 2 | 2.0035 | 45.22 | 2 | 271.7 | 3.0 |
| −2 3 1 | 2.0010 | 45.28 | 2 | 224.9 | 2.1 |
| −2 1 4 | 1.9927 | 45.48 | 2 | 182.9 | 1.4 |
| 0 2 5 | 1.9907 | 45.53 | 2 | 287.5 | 3.4 |
| 1 −3 4 | 1.9577 | 46.34 | 2 | 359.7 | 5.1 |
| −1 2 5 | 1.9391 | 46.81 | 2 | 264.5 | 2.7 |
| 2 2 −4 | 1.9183 | 47.35 | 2 | 244.1 | 2.2 |
| 0 3 −5 | 1.9149 | 47.44 | 2 | 279.7 | 2.9 |
| 0 0 6 | 1.8985 | 47.87 | 2 | 182.8 | 1.2 |
| 0 1 −6 | 1.8896 | 48.12 | 2 | 173.5 | 1.1 |
| 2 3 −3 | 1.8800 | 48.38 | 2 | 290.6 | 3.0 |
| 2 −3 2 | 1.8678 | 48.71 | 2 | 401.4 | 5.6 |
| 1 3 −5 | 1.8597 | 48.94 | 2 | 265.2 | 2.4 |
| 0 1 6 | 1.8336 | 49.68 | 2 | 270.1 | 2.4 |
| −2 3 3 | 1.8190 | 50.11 | 2 | 310.0 | 3.1 |
| 0 2 −6 | 1.8098 | 50.38 | 2 | 264.5 | 2.3 |
| 2 3 2 | 1.7939 | 50.86 | 2 | 530.7 | 8.9 |
| 0 3 5 | 1.7787 | 51.33 | 2 | 244.5 | 1.9 |
| 0 5 −3 | 1.7401 | 52.55 | 2 | 290.5 | 2.5 |
| 3 −1 0 | 1.7069 | 53.65 | 2 | 202.5 | 1.1 |
| 0 4 −5 | 1.7035 | 53.77 | 2 | 215.3 | 1.3 |
| −2 3 4 | 1.6865 | 54.35 | 2 | 223.1 | 1.4 |
| 2 4 −3 | 1.6693 | 54.96 | 2 | 253.9 | 1.7 |
| 2 −4 2 | 1.6627 | 55.20 | 2 | 415.5 | 4.5 |
| 0 5 3 | 1.6360 | 56.18 | 2 | 324.2 | 2.7 |
| 1 4 4 | 1.6128 | 57.06 | 2 | 248.6 | 1.5 |
| −2 4 3 | 1.6126 | 57.07 | 2 | 208.9 | 1.1 |
| 2 4 2 | 1.5934 | 57.82 | 2 | 212.9 | 1.1 |
| 0 3 6 | 1.5710 | 58.73 | 2 | 253.5 | 1.5 |
| 2 1 5 | 1.5709 | 58.73 | 2 | 248.0 | 1.4 |
| 2 −2 5 | 1.5540 | 59.43 | 2 | 262.4 | 1.5 |
| −1 4 5 | 1.5524 | 59.50 | 2 | 253.2 | 1.4 |
| 0 4 −6 | 1.5365 | 60.18 | 2 | 244.4 | 1.3 |
| 2 5 −1 | 1.5285 | 60.52 | 2 | 271.8 | 1.6 |
| −2 5 1 | 1.5228 | 60.77 | 2 | 267.8 | 1.5 |
| 1 −6 1 | 1.5006 | 61.77 | 2 | 431.0 | 3.8 |
| 1 6 −2 | 1.4876 | 62.37 | 2 | 312.4 | 1.9 |
| 1 6 1 | 1.4615 | 63.62 | 2 | 417.0 | 3.3 |
| −1 6 2 | 1.4436 | 64.50 | 2 | 292.8 | 1.6 |
| 3 2 3 | 1.4136 | 66.04 | 2 | 269.9 | 1.3 |
| 3 −3 3 | 1.3778 | 67.99 | 2 | 280.6 | 1.3 |
| 1 −6 4 | 1.3520 | 69.46 | 2 | 252.5 | 1.0 |
| 0 7 0 | 1.3437 | 69.96 | 2 | 321.6 | 1.6 |

### Limits

As a test, six supercells were drawn from the harmonic phonons' own distribution of displacements, with zero-point motion. This is the rms force that the harmonic constants miss in them, as a share of the whole, at the first of 100, 300 and 600 K where it passes 40%. A large share need not shift an element's mean frequency much.

| T (K) | All atoms of S10 | Pd | Fr |
| --- | --- | --- | --- |
| 300 | 31% | 29% | 43% |
| 600 | 40% | 38% | 50% |

Texture, absorption, anomalous scattering and diffuse scattering are left out. No thermal expansion could be calculated for S10, so its cell is the static one, and a warm sample's lines would shift. With the force constants interpolated between the supercell's own wave vectors, S10 has imaginary modes down to 0.26i THz, which are left out of any sum that meets them. At q = (−1/2, −1/2, 1/2) in the conventional cell's reciprocal axes, interpolation gives 0.26i THz, and a supercell that holds that wave vector gives 0.26i THz. So the potential has a weak instability there, and values that hang on the lowest modes are unsure. In S10 40% of the rms force at 600 K isn't harmonic, so its values at that temperature and above are rough. For Fr in S10 43% of the rms force isn't harmonic at 300 K, so that element's motion is rough from there. No neutron scattering length is tabulated for Fr in pymatgen, so there is no neutron pattern.

## Local structure and the atoms' vibrations of polymorph S10

The potential here is PET-MAD (pet-mad-s v1.6.0), an open one that learned r²SCAN and covers these elements. It has no spin–orbit coupling, and no bar covers that. Fr is given a mass of 223.02, and the heat and damage of radioactive decay are left out.

Total scattering and X-ray absorption fine structure see distances between atoms, blurred by vibration. Neighbours tend to move together, so the blur is less than their separate motions would give. For two atoms joined by the unit vector d, the mean square relative displacement is σ² = d·U₁·d + d·U₂·d − 2⟨(d·u₁)(d·u₂)⟩, where U is an atom's own mean square displacement and the last term is summed over all the phonons with their phases.

### Polymorph S10

The phonons are PET-MAD's, from a supercell of 160 atoms and a mesh of 16×8×8 wave vectors. Distances are those of its static structure, with no thermal expansion.

#### Near contacts

Each row is a set of contacts that symmetry makes equal, in the first shell of its two elements. Two elements are listed if their shortest distance is within 1.25 times the larger of their nearest-neighbour distances. A shell ends at the widest gap in their distances that begins within 1.35 times the shortest. σ² is in Å². The last column is the share of the two atoms' separate motion at 300 K that their moving together removes.

| Pair | Length (Å) | In the primitive cell | σ² at 20 K | σ² at 100 K | σ² at 200 K | σ² at 300 K | σ² at 450 K | σ² at 600 K | Correlation |
| --- | --- | --- | --- | --- | --- | --- | --- | --- | --- |
| Pd–Pd | 2.640 | 1 | 0.0018 | 0.0024 | 0.0037 | 0.0053 | 0.0077 | 0.0102 | 73% |
| Pd–Pd | 2.641 | 1 | 0.0018 | 0.0024 | 0.0038 | 0.0053 | 0.0078 | 0.0103 | 74% |
| Pd–Pd | 2.641 | 1 | 0.0018 | 0.0023 | 0.0036 | 0.0052 | 0.0075 | 0.0100 | 74% |
| Pd–Pd | 2.642 | 1 | 0.0018 | 0.0024 | 0.0037 | 0.0053 | 0.0077 | 0.0102 | 73% |
| Pd–Pd | 2.649 | 1 | 0.0019 | 0.0025 | 0.0040 | 0.0057 | 0.0084 | 0.0111 | 74% |
| Pd–Pd | 2.651 | 2 | 0.0018 | 0.0024 | 0.0039 | 0.0055 | 0.0081 | 0.0106 | 70% |
| Pd–Pd | 2.651 | 1 | 0.0019 | 0.0025 | 0.0040 | 0.0057 | 0.0083 | 0.0110 | 72% |
| Pd–Pd | 2.659 | 1 | 0.0019 | 0.0026 | 0.0042 | 0.0060 | 0.0087 | 0.0116 | 74% |
| Pd–Pd | 2.664 | 1 | 0.0019 | 0.0026 | 0.0042 | 0.0059 | 0.0087 | 0.0115 | 75% |
| Pd–Pd | 2.670 | 1 | 0.0019 | 0.0025 | 0.0039 | 0.0056 | 0.0081 | 0.0108 | 63% |
| Pd–Pd | 2.672 | 1 | 0.0019 | 0.0025 | 0.0040 | 0.0057 | 0.0083 | 0.0110 | 62% |
| Pd–Pd | 2.672 | 1 | 0.0019 | 0.0025 | 0.0039 | 0.0056 | 0.0082 | 0.0108 | 63% |
| Pd–Pd | 2.672 | 1 | 0.0019 | 0.0025 | 0.0041 | 0.0058 | 0.0085 | 0.0112 | 61% |
| Pd–Pd | 2.673 | 1 | 0.0019 | 0.0026 | 0.0041 | 0.0059 | 0.0086 | 0.0114 | 70% |
| Pd–Pd | 2.673 | 1 | 0.0019 | 0.0024 | 0.0039 | 0.0055 | 0.0081 | 0.0107 | 63% |
| Pd–Pd | 2.674 | 1 | 0.0019 | 0.0025 | 0.0040 | 0.0056 | 0.0082 | 0.0109 | 63% |
| Pd–Pd | 2.674 | 1 | 0.0019 | 0.0025 | 0.0040 | 0.0058 | 0.0084 | 0.0111 | 61% |
| Pd–Pd | 2.675 | 1 | 0.0019 | 0.0026 | 0.0042 | 0.0060 | 0.0088 | 0.0116 | 71% |
| Pd–Pd | 2.676 | 1 | 0.0019 | 0.0025 | 0.0039 | 0.0056 | 0.0081 | 0.0107 | 64% |
| Pd–Pd | 2.680 | 1 | 0.0019 | 0.0026 | 0.0042 | 0.0060 | 0.0088 | 0.0117 | 68% |
| Pd–Pd | 2.681 | 1 | 0.0020 | 0.0026 | 0.0043 | 0.0061 | 0.0089 | 0.0118 | 69% |
| Pd–Pd | 2.684 | 1 | 0.0019 | 0.0025 | 0.0039 | 0.0056 | 0.0081 | 0.0107 | 62% |
| Pd–Pd | 2.684 | 1 | 0.0019 | 0.0025 | 0.0039 | 0.0056 | 0.0081 | 0.0107 | 62% |
| Pd–Pd | 2.693 | 1 | 0.0020 | 0.0027 | 0.0043 | 0.0062 | 0.0091 | 0.0120 | 69% |
| Pd–Pd | 2.694 | 1 | 0.0020 | 0.0027 | 0.0043 | 0.0062 | 0.0090 | 0.0119 | 68% |
| Pd–Pd | 2.714 | 1 | 0.0022 | 0.0031 | 0.0052 | 0.0075 | 0.0111 | 0.0147 | 65% |
| Pd–Pd | 2.715 | 1 | 0.0022 | 0.0032 | 0.0054 | 0.0077 | 0.0114 | 0.0151 | 67% |
| Pd–Pd | 2.742 | 1 | 0.0024 | 0.0037 | 0.0063 | 0.0092 | 0.0136 | 0.0180 | 64% |
| Pd–Pd | 2.748 | 1 | 0.0024 | 0.0036 | 0.0062 | 0.0090 | 0.0133 | 0.0176 | 62% |
| Fr–Pd | 3.252 | 1 | 0.0027 | 0.0051 | 0.0093 | 0.0137 | 0.0204 | 0.0271 | 78% |
| Fr–Pd | 3.262 | 1 | 0.0028 | 0.0053 | 0.0098 | 0.0144 | 0.0215 | 0.0286 | 77% |
| Fr–Pd | 3.263 | 1 | 0.0027 | 0.0052 | 0.0097 | 0.0142 | 0.0212 | 0.0282 | 76% |
| Fr–Pd | 3.267 | 1 | 0.0028 | 0.0056 | 0.0103 | 0.0152 | 0.0227 | 0.0302 | 77% |
| Fr–Pd | 3.332 | 1 | 0.0031 | 0.0070 | 0.0131 | 0.0194 | 0.0290 | 0.0386 | 69% |
| Fr–Pd | 3.341 | 1 | 0.0031 | 0.0071 | 0.0133 | 0.0197 | 0.0294 | 0.0392 | 70% |
| Fr–Pd | 3.415 | 1 | 0.0039 | 0.0107 | 0.0207 | 0.0308 | 0.0460 | 0.0613 | 67% |
| Fr–Pd | 3.417 | 1 | 0.0038 | 0.0110 | 0.0212 | 0.0316 | 0.0472 | 0.0629 | 57% |
| Fr–Pd | 3.426 | 1 | 0.0038 | 0.0102 | 0.0197 | 0.0293 | 0.0437 | 0.0582 | 65% |
| Fr–Pd | 3.438 | 1 | 0.0034 | 0.0084 | 0.0159 | 0.0236 | 0.0353 | 0.0470 | 61% |
| Fr–Pd | 3.439 | 1 | 0.0036 | 0.0098 | 0.0188 | 0.0279 | 0.0418 | 0.0556 | 56% |
| Fr–Pd | 3.443 | 1 | 0.0038 | 0.0109 | 0.0211 | 0.0314 | 0.0470 | 0.0625 | 56% |
| Fr–Pd | 3.443 | 1 | 0.0036 | 0.0098 | 0.0187 | 0.0278 | 0.0416 | 0.0554 | 59% |
| Fr–Pd | 3.456 | 1 | 0.0037 | 0.0097 | 0.0187 | 0.0278 | 0.0415 | 0.0553 | 62% |
| Fr–Pd | 3.464 | 1 | 0.0038 | 0.0105 | 0.0203 | 0.0302 | 0.0451 | 0.0600 | 45% |
| Fr–Pd | 3.489 | 1 | 0.0038 | 0.0105 | 0.0202 | 0.0300 | 0.0448 | 0.0597 | 50% |
| Fr–Pd | 3.515 | 1 | 0.0040 | 0.0110 | 0.0213 | 0.0317 | 0.0474 | 0.0631 | 55% |
| Fr–Pd | 3.537 | 1 | 0.0042 | 0.0119 | 0.0229 | 0.0341 | 0.0510 | 0.0680 | 55% |
| Fr–Pd | 3.555 | 1 | 0.0042 | 0.0119 | 0.0231 | 0.0344 | 0.0514 | 0.0685 | 52% |
| Fr–Pd | 3.608 | 1 | 0.0049 | 0.0153 | 0.0298 | 0.0445 | 0.0666 | 0.0887 | 59% |
| Fr–Pd | 3.613 | 1 | 0.0047 | 0.0144 | 0.0280 | 0.0417 | 0.0624 | 0.0832 | 52% |
| Fr–Pd | 3.635 | 1 | 0.0056 | 0.0189 | 0.0370 | 0.0553 | 0.0828 | 0.1104 | 26% |
| Fr–Pd | 3.656 | 1 | 0.0048 | 0.0148 | 0.0287 | 0.0428 | 0.0641 | 0.0854 | 51% |
| Fr–Pd | 3.671 | 1 | 0.0052 | 0.0170 | 0.0332 | 0.0495 | 0.0741 | 0.0987 | 29% |
| Fr–Pd | 3.784 | 1 | 0.0047 | 0.0147 | 0.0285 | 0.0426 | 0.0637 | 0.0849 | 27% |
| Fr–Pd | 3.811 | 1 | 0.0042 | 0.0122 | 0.0235 | 0.0351 | 0.0524 | 0.0698 | 40% |
| Fr–Pd | 3.814 | 1 | 0.0060 | 0.0206 | 0.0404 | 0.0603 | 0.0903 | 0.1204 | 26% |
| Fr–Pd | 3.849 | 1 | 0.0055 | 0.0182 | 0.0356 | 0.0531 | 0.0795 | 0.1060 | 32% |
| Fr–Pd | 3.857 | 1 | 0.0056 | 0.0189 | 0.0370 | 0.0552 | 0.0827 | 0.1102 | 32% |
| Fr–Pd | 3.877 | 1 | 0.0057 | 0.0198 | 0.0387 | 0.0578 | 0.0866 | 0.1154 | 35% |
| Fr–Pd | 3.907 | 1 | 0.0042 | 0.0126 | 0.0244 | 0.0364 | 0.0544 | 0.0725 | 26% |
| Fr–Pd | 3.929 | 1 | 0.0044 | 0.0133 | 0.0259 | 0.0386 | 0.0578 | 0.0770 | 29% |

Where a shell is narrow, a measurement sees its thermal σ² and the static variance of its lengths added together. By kind, and split at any gap of over 0.2 Å, these are:

| Pair | Contacts in the primitive cell | Mean length (Å) | Static variance (Å²) | Thermal σ² at 20 K (Å²) | At 300 K | Range of lengths (Å) | Range of σ² at 300 K |
| --- | --- | --- | --- | --- | --- | --- | --- |
| Pd–Pd | 30 | 2.675 | 0.0007 | 0.0019 | 0.0060 | 2.640 to 2.748 | 0.0052 to 0.0092 |
| Fr–Pd | 32 | 3.555 | 0.0419 | 0.0041 | 0.0344 | 3.252 to 3.929 | 0.0137 to 0.0603 |

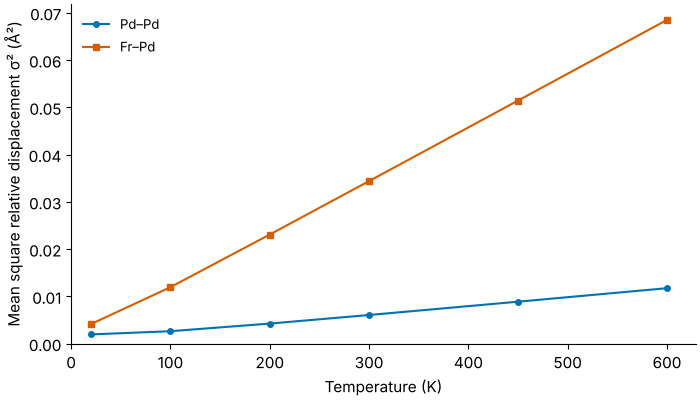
The mean σ² of each kind of near contact in S10. A stiff bond has a small value that rises slowly.

#### Pair distribution

Every pair within 13.5 Å adds a Gaussian of variance σ² at its distance. With ρᵢⱼ(r) the pairs of two elements per Å and per atom, each counted from both of its atoms, ρ the atoms per Å³ and w an element's weight, G(r) = Σ wᵢ·wⱼ·ρᵢⱼ(r)/(⟨w⟩²·r) − 4πr·ρ. Here ρ = 1/35.960. For X-rays w is taken as the atomic number. At 300 K, in 1/Å²:

| r (Å) | X-rays |
| --- | --- |
| 1.20 | −0.42 |
| 1.30 | −0.45 |
| 1.40 | −0.49 |
| 1.50 | −0.52 |
| 1.60 | −0.56 |
| 1.70 | −0.59 |
| 1.80 | −0.63 |
| 1.90 | −0.66 |
| 2.00 | −0.70 |
| 2.10 | −0.73 |
| 2.20 | −0.77 |
| 2.30 | −0.80 |
| 2.40 | −0.83 |
| 2.50 | −0.49 |
| 2.60 | 1.78 |
| 2.70 | 2.66 |
| 2.80 | 0.10 |
| 2.90 | −0.88 |
| 3.00 | −0.92 |
| 3.10 | −0.62 |
| 3.20 | −0.02 |
| 3.30 | 0.49 |
| 3.40 | 0.63 |
| 3.50 | 0.48 |
| 3.60 | 0.21 |
| 3.70 | −0.07 |
| 3.80 | −0.27 |
| 3.90 | −0.39 |
| 4.00 | −0.45 |
| 4.10 | −0.45 |
| 4.20 | −0.37 |
| 4.30 | −0.13 |
| 4.40 | 0.39 |
| 4.50 | 1.15 |
| 4.60 | 1.77 |
| 4.70 | 1.43 |
| 4.80 | 0.73 |
| 4.90 | 0.35 |
| 5.00 | 0.15 |
| 5.10 | 0.32 |
| 5.20 | 0.72 |
| 5.30 | 0.64 |
| 5.40 | 0.06 |
| 5.50 | −0.44 |
| 5.60 | −0.62 |
| 5.70 | −0.72 |
| 5.80 | −0.80 |
| 5.90 | −0.83 |
| 6.00 | −0.78 |
| 6.10 | −0.65 |
| 6.20 | −0.54 |
| 6.30 | −0.54 |
| 6.40 | −0.63 |
| 6.50 | −0.74 |
| 6.60 | −0.75 |
| 6.70 | −0.51 |
| 6.80 | 0.11 |
| 6.90 | 0.85 |
| 7.00 | 1.14 |
| 7.10 | 0.66 |
| 7.20 | −0.05 |
| 7.30 | −0.33 |
| 7.40 | −0.31 |
| 7.50 | −0.22 |
| 7.60 | −0.10 |
| 7.70 | 0.18 |
| 7.80 | 0.53 |
| 7.90 | 0.59 |
| 8.00 | 0.37 |

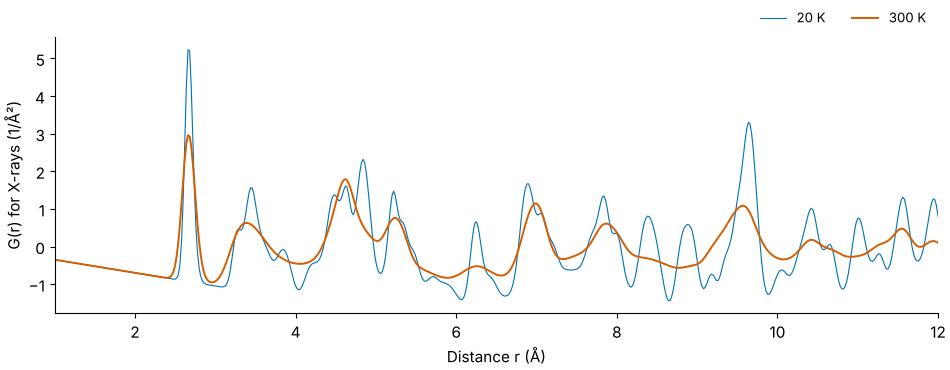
The reduced pair distribution function of S10 at 20 and 300 K, weighted for X-rays. The peaks' widths come from harmonic vibration alone, with no instrument's blur.

#### Kinetic energies and isotopes

An atom's kinetic energy K is half of its share of every mode's energy, and its mean force constant is its mass times its mean square angular frequency. K exceeds the classical 3kT/2 by an amount that, when hot, goes as the force constant over the mass, so among one element's sites the stiffest draws the heavy isotopes most. Modes too soft to count elsewhere are given their classical energy here. For a nominal isotope one unit heavier than the element's mean mass m, whether or not it has one, ln β = (K/kT − 3/2)/(m + 1), to first order in the mass. For the first site below at 300 K that is (40.243/25.852 − 1.5)/(106.42 + 1) = 0.53×10⁻³. Between two phases at equilibrium the difference of their 1000 ln β is the vibrational part of the fractionation, per thousand. In the heaviest elements the nucleus's size matters more.

| Element | Atoms | Nearest neighbour (Å) | K at 20 K (meV) | K at 300 K | K at 600 K | Force constant (N/m) | 1000 ln β at 300 K | At 600 K |
| --- | --- | --- | --- | --- | --- | --- | --- | --- |
| Pd | 1 | 2.642 | 12.062 | 40.243 | 78.295 | 125 | 0.53 | 0.13 |
| Pd | 1 | 2.641 | 11.678 | 40.147 | 78.246 | 117 | 0.49 | 0.12 |
| Pd | 1 | 2.651 | 11.822 | 40.229 | 78.288 | 124 | 0.52 | 0.13 |
| Pd | 1 | 2.649 | 11.889 | 40.243 | 78.295 | 125 | 0.53 | 0.13 |
| Pd | 1 | 2.651 | 11.479 | 40.098 | 78.221 | 113 | 0.48 | 0.12 |
| Pd | 1 | 2.640 | 11.659 | 40.221 | 78.285 | 123 | 0.52 | 0.13 |
| Pd | 1 | 2.642 | 11.701 | 40.157 | 78.252 | 118 | 0.50 | 0.13 |
| Pd | 1 | 2.649 | 11.426 | 40.090 | 78.217 | 112 | 0.47 | 0.12 |
| Pd | 1 | 2.641 | 11.999 | 40.234 | 78.290 | 124 | 0.52 | 0.13 |
| Pd | 1 | 2.640 | 11.646 | 40.232 | 78.290 | 124 | 0.52 | 0.13 |
| Fr | 1 | 3.252 | 4.579 | 38.954 | 77.644 | 31 | 0.03 | 0.01 |
| Fr | 1 | 3.263 | 4.624 | 38.959 | 77.647 | 32 | 0.03 | 0.01 |
| Fr | 1 | 3.332 | 4.394 | 38.938 | 77.636 | 28 | 0.03 | 0.01 |
| Fr | 1 | 3.341 | 4.443 | 38.942 | 77.638 | 29 | 0.03 | 0.01 |
| Fr | 1 | 3.262 | 4.552 | 38.951 | 77.642 | 31 | 0.03 | 0.01 |
| Fr | 1 | 3.267 | 4.601 | 38.955 | 77.645 | 31 | 0.03 | 0.01 |

### Limits

As a test, six supercells were drawn from the harmonic phonons' own distribution of displacements, with zero-point motion. This is the rms force that the harmonic constants miss in them, as a share of the whole, at the first of 100, 300 and 600 K where it passes 40%. A large share need not shift an element's mean frequency much.

| T (K) | All atoms of S10 | Pd | Fr |
| --- | --- | --- | --- |
| 300 | 31% | 29% | 43% |
| 600 | 40% | 38% | 50% |

The motion is harmonic, so the peaks are symmetric. These values have no error bar of their own. With the force constants interpolated between the supercell's own wave vectors, S10 has imaginary modes down to 0.26i THz, which are left out of any sum that meets them. At q = (−1/2, −1/2, 1/2) in the conventional cell's reciprocal axes, interpolation gives 0.26i THz, and a supercell that holds that wave vector gives 0.26i THz. So the potential has a weak instability there, and values that hang on the lowest modes are unsure. In S10 40% of the rms force at 600 K isn't harmonic, so its values at that temperature and above are rough. For Fr in S10 43% of the rms force isn't harmonic at 300 K, so that element's motion is rough from there. The list of Fr–Pd contacts stops at a gap after 3.929 Å. The next, at 4.162 Å, is still a close one, so the count doesn't give the coordination number. No neutron scattering length is tabulated for Fr in pymatgen, so no G(r) is given for neutrons.

## Optical properties of Fr3Pd5 in polymorph S10

It is one ordered structure, in space group P1.

#### Set-up

The cell has 16 atoms, and these vectors in Å, which fix the axes x, y and z and all fractional coordinates: a₁ = (5.2171, -0.4876, 0.0281); a₂ = (0.8441, 9.3963, 0.0672); a₃ = (1.5217, 0.6650, 11.4051). The ground state is that of r²SCAN+rVV10 in VASP, at 600 eV on a 7×4×3 mesh, with 234 valence electrons.

```
       N       E                     dE             d eps       ncg     rms          rms(c)
DAV:   1    -0.581982422019E+03   -0.58198E+03   -0.42026E+00 15616   0.170E+01    0.317E+00
DAV:   2    -0.582086406201E+03   -0.10398E+00   -0.28941E+00 19400   0.195E+01    0.433E+00
DAV:   3    -0.581864821300E+03    0.22158E+00   -0.10434E+00 18688   0.104E+01    0.189E+00
DAV:   4    -0.581874956969E+03   -0.10136E-01   -0.19482E-01 20192   0.333E+00    0.157E+00
DAV:   5    -0.581873223026E+03    0.17339E-02   -0.39354E-02 16324   0.237E+00    0.106E+00
DAV:   6    -0.581875211253E+03   -0.19882E-02   -0.42914E-02 18784   0.244E+00    0.594E-01
DAV:   7    -0.581870860528E+03    0.43507E-02   -0.30114E-02 18684   0.213E+00    0.204E-01
DAV:   8    -0.581870996837E+03   -0.13631E-03   -0.63739E-03 19136   0.673E-01    0.129E-01
DAV:   9    -0.581871074062E+03   -0.77224E-04   -0.10707E-03 20392   0.264E-01    0.942E-02
DAV:  10    -0.581871101381E+03   -0.27319E-04   -0.19831E-04 19352   0.959E-02    0.524E-02
DAV:  11    -0.581871135459E+03   -0.34078E-04   -0.78732E-05 15672   0.974E-02    0.217E-02
DAV:  12    -0.581871132575E+03    0.28835E-05   -0.18956E-05  7784   0.701E-02
   1 F= -.58187113E+03 E0= -.58185052E+03  d E =-.412221E-01
```

Its density was then held while many empty bands were found on other meshes. ε₂ is the sum of the squared dipoles of all the vertical transitions at each energy, broadened by Gaussians of 0.2 eV, and ε₁ follows from it by the Kramers–Kronig relation. This treats electrons and holes as independent, so it has no excitons, no local fields and no transitions that need a phonon. These are the optical run's main settings.

```
ENCUT = 600
NBANDS = 283
ISMEAR = 0
SIGMA = 0.2
METAGGA = R2SCAN
LUSE_VDW = True
BPARAM = 11.95
CPARAM = 0.0093
ICHARG = 11
LOPTICS = True
OMEGAMAX = 120
NEDOS = 12001
CSHIFT = 0.01
```

#### Convergence

Bands cross the Fermi level, so there is no gap, and the free electrons screen light with a plasma energy ωp, which their velocities at the Fermi level set. The run has no spin. Magnetic order or a larger cell, which it doesn't allow, could open a gap. A run is complete up to its top band's lowest level, measured from the Fermi level, and VASP rounds the number of bands up to suit its processors.

On the 6×3×3 mesh VASP gives this tensor of ωp², in eV²:

```
 plasma frequency squared (from intraband transitions)
      28.516      -2.595      -2.548
      -2.595       1.268       1.481
      -2.548       1.481      15.483
```

On the 6×4×3 mesh VASP gives this tensor of ωp², in eV²:

```
 plasma frequency squared (from intraband transitions)
      28.899      -2.807      -1.731
      -2.807       1.538       1.119
      -1.731       1.119      15.094
```

On the 7×4×3 mesh VASP gives this tensor of ωp², in eV²:

```
 plasma frequency squared (from intraband transitions)
      13.043      -1.118      -0.637
      -1.118       1.879       1.220
      -0.637       1.220      15.334
```

| Mesh | Distinct points | Bands | Complete to (eV) | ωp² along x (eV²) | Along y | Along z |
| --- | --- | --- | --- | --- | --- | --- |
| 6×3×3 | 28 | 288 | 20.24 | 28.52 | 1.27 | 15.48 |
| 6×4×3 | 38 | 288 | 20.26 | 28.90 | 1.54 | 15.09 |
| 7×4×3 | 43 | 288 | 20.26 | 13.04 | 1.88 | 15.33 |

A metal's sums are rough, so the meshes are averaged. The free electrons add −ωp² / (ω (ω + iγ)) to the tensor, with an assumed damping γ of 0.1 eV. VASP's mean ωp² is 13.450 eV², whose root is 3.67 eV. That is rough, and its filling is smeared by 0.2 eV. The calculation of the carriers, which interpolates the bands to a far denser mesh, gave principal plasma energies of 1.282, 3.410 and 3.675 eV. Those are used from here on, along their own axes: 1.282 eV along (0.09, 0.99, -0.07), 3.410 eV along (-0.38, 0.10, 0.92) and 3.675 eV along (0.92, -0.06, 0.38).

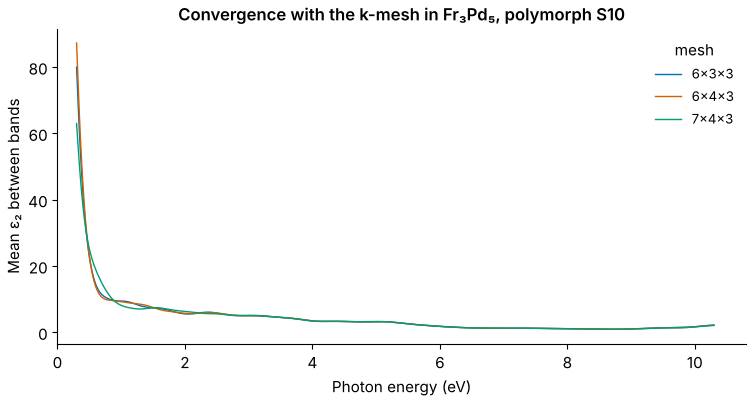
The mean ε₂ of transitions between bands on each k-mesh, as calculated, with no shift and no further smoothing.

#### The spectrum

 These are rows of VASP's imaginary part, every 0.1 eV and then every 0.5, on the 7×4×3 mesh, which has only the transitions between bands.

```
  frequency dependent IMAGINARY DIELECTRIC FUNCTION (independent particle, no local field effects) density-density
     E(ev)      X         Y         Z
    0.100000  103.948290   15.692204   97.569930
    0.200000  122.628692   21.571117  119.400033
    0.300000   81.826773   19.606561   87.506441
    0.400000   44.086773   16.163130   53.974034
    0.500000   26.614646   13.195407   35.870144
    0.600000   19.319383   10.567425   27.012245
    0.700000   15.085064    8.683497   20.456648
    0.800000   12.081080    7.194303   15.331140
    0.900000    9.993723    5.617501   12.470824
    1.000000    8.916332    4.382993   11.125244
    1.100000    8.564234    3.790867   10.259355
    1.200000    8.439701    3.613566    9.495941
    1.300000    8.550787    3.645797    8.962591
    1.400000    8.990426    3.797839    8.848823
    1.500000    9.448801    4.008390    8.859134
    1.600000    9.587570    4.217278    8.435761
    1.700000    9.293220    4.422111    7.628204
    1.800000    8.658767    4.682525    6.989325
    1.900000    7.902148    4.989862    6.682644
    2.000000    7.183914    5.293641    6.493068
    2.100000    6.545225    5.601634    6.195683
    2.200000    6.009116    5.959241    5.668367
    2.300000    5.657310    6.374395    5.087196
    2.400000    5.480729    6.717012    4.745300
    2.500000    5.290437    6.816066    4.662569
    2.600000    4.961073    6.707153    4.608840
    2.700000    4.608150    6.575563    4.435920
    2.800000    4.415883    6.579383    4.253916
    2.900000    4.362844    6.771110    4.182703
    3.000000    4.256455    7.064317    4.122063
    3.100000    4.023073    7.324991    3.949868
    3.200000    3.760564    7.436282    3.716699
    3.300000    3.584295    7.298818    3.533586
    3.400000    3.565255    6.916493    3.447247
    3.500000    3.662418    6.436442    3.430689
    3.600000    3.734096    5.993053    3.415167
    3.700000    3.691830    5.577119    3.330692
    3.800000    3.537061    5.123030    3.158213
    3.900000    3.309065    4.672956    2.950378
    4.000000    3.077786    4.384090    2.775148
    4.100000    2.905164    4.345027    2.663827
    4.200000    2.792031    4.487450    2.614155
    4.300000    2.688671    4.700008    2.591490
    4.400000    2.557891    4.911394    2.535396
    4.500000    2.415511    5.085653    2.408241
    4.600000    2.279594    5.248822    2.226289
    4.700000    2.138355    5.474936    2.038790
    4.800000    1.982318    5.800626    1.889367
    4.900000    1.816606    6.180667    1.787201
    5.000000    1.664512    6.497912    1.707611
    5.100000    1.548480    6.623999    1.619538
    5.200000    1.470117    6.499845    1.513534
    5.300000    1.416411    6.153829    1.402729
    5.400000    1.365824    5.667079    1.302982
    5.500000    1.313272    5.145862    1.220856
    5.600000    1.273321    4.696134    1.155217
    5.700000    1.240580    4.344305    1.104755
    5.800000    1.192926    4.013245    1.066778
    5.900000    1.130806    3.644985    1.043117
    6.000000    1.076146    3.272291    1.043215
    6.100000    1.041471    2.944206    1.057677
    6.200000    1.017985    2.670343    1.059111
    6.300000    0.992321    2.441754    1.039467
    6.400000    0.965216    2.257213    1.015458
    6.500000    0.948031    2.119480    1.002465
    6.600000    0.947185    2.018104    0.998967
    6.700000    0.957380    1.936025    0.991472
    6.800000    0.969679    1.872613    0.976373
    6.900000    0.981549    1.841263    0.964809
    7.000000    0.993144    1.842508    0.959900
    7.100000    1.001649    1.854808    0.953332
    7.200000    1.008275    1.857279    0.942911
    7.300000    1.021054    1.842160    0.933500
    7.400000    1.039108    1.801749    0.922527
    7.500000    1.048070    1.741443    0.901990
    7.600000    1.038628    1.688780    0.876959
    7.700000    1.018155    1.650091    0.862001
    7.800000    1.000084    1.602625    0.861047
    7.900000    0.989877    1.543704    0.869558
    8.000000    0.986605    1.488722    0.880041
    8.100000    0.983482    1.436139    0.877655
    8.200000    0.971138    1.379091    0.856221
    8.300000    0.952627    1.321993    0.832564
    8.400000    0.936104    1.268753    0.824546
    8.500000    0.917100    1.219149    0.829819
    8.600000    0.893554    1.175237    0.840491
    8.700000    0.878969    1.137228    0.859480
    8.800000    0.888964    1.100858    0.898172
    8.900000    0.927321    1.067168    0.964998
    9.000000    0.986766    1.049238    1.048804
    9.100000    1.063467    1.063093    1.126429
    9.200000    1.156071    1.115518    1.191453
    9.300000    1.250935    1.197350    1.251604
    9.400000    1.332911    1.285585    1.304828
    9.500000    1.403737    1.358446    1.346400
    9.600000    1.463885    1.401564    1.392192
    9.700000    1.502755    1.417002    1.472658
    9.800000    1.540580    1.427419    1.599790
    9.900000    1.628134    1.444552    1.743631
   10.000000    1.794293    1.462835    1.864859
   10.100000    2.039720    1.483048    1.957968
   10.200000    2.329785    1.512822    2.046566
   10.300000    2.552135    1.561060    2.165181
   10.500000    2.449635    1.704661    2.513182
   11.000000    2.388117    2.187755    2.553403
   11.500000    2.617572    2.270288    2.739782
   12.000000    2.415571    1.882370    2.639586
   12.500000    2.219120    2.126361    2.248930
   13.000000    1.995771    2.047533    2.081111
   13.500000    1.647065    1.777002    1.894418
   14.000000    1.708418    1.470919    1.878174
   14.500000    1.568148    1.392788    1.561482
   15.000000    1.819336    1.301701    1.542061
   15.500000    1.780291    1.298414    1.312020
   16.000000    1.538330    1.296567    1.323529
   16.500000    1.341933    1.229556    1.538545
   17.000000    1.252670    1.204634    1.400545
   17.500000    1.178902    1.131683    1.149733
   18.000000    1.184111    1.070594    0.980944
   18.500000    1.125007    1.047420    1.149759
   19.000000    1.064274    0.945472    1.186597
   19.500000    0.971386    0.862309    0.966900
   20.000000    0.930948    0.847002    0.911066
```

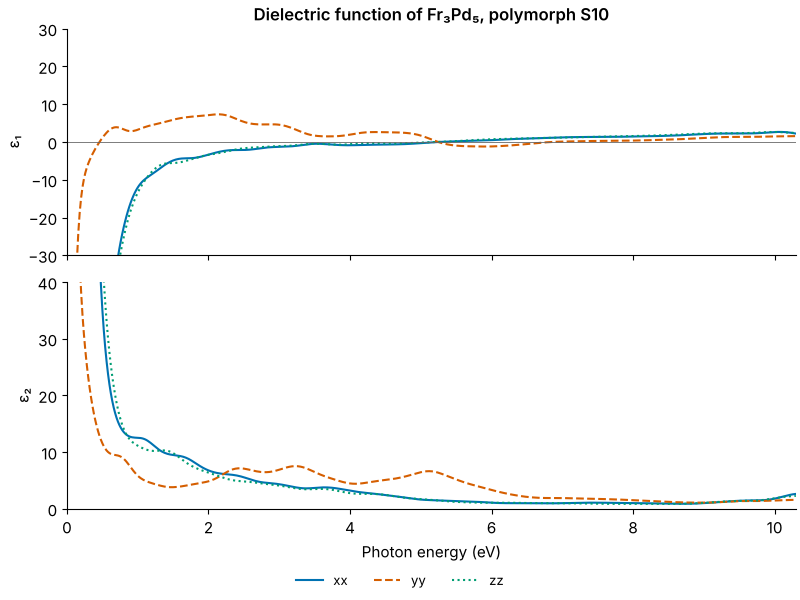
The real (top) and imaginary (bottom) diagonal parts of the dielectric tensor from independent transitions in r²SCAN+rVV10, with the free electrons' term. It is drawn from 0.1 eV, with the scales cut.

The table gives the tensor that results, in the axes above, each value as a mean over 0.02 eV. The complex index is n + ik = √ε, the absorption coefficient is α = 4πk/λ, and the reflectance face on is |(√ε − 1)/(√ε + 1)|². In the table n, k and α are those of the mean of the tensor's diagonal, and R is the mean over its three principal polarisations.

| Energy (eV) | ε₁ xx | ε₁ yy | ε₁ zz | ε₂ xx | ε₂ yy | ε₂ zz | n | k | α (1/µm) | R (%) |
| --- | --- | --- | --- | --- | --- | --- | --- | --- | --- | --- |
| 0.2 | -230.58 | -14.80 | -185.72 | 303.54 | 38.31 | 276.56 | 7.334 | 14.053 | 28.49 | 83.6 |
| 0.3 | -167.02 | -5.78 | -134.99 | 146.44 | 23.29 | 149.79 | 4.759 | 11.191 | 34.03 | 80.2 |
| 0.4 | -114.05 | -1.83 | -100.81 | 67.73 | 15.64 | 80.54 | 3.028 | 9.022 | 36.58 | 77.3 |
| 0.5 | -73.90 | 1.08 | -71.61 | 35.21 | 11.56 | 44.96 | 2.108 | 7.252 | 36.75 | 74.0 |
| 0.6 | -48.79 | 3.17 | -50.31 | 21.98 | 9.82 | 27.62 | 1.679 | 5.899 | 35.87 | 71.4 |
| 0.7 | -32.98 | 3.90 | -35.69 | 16.09 | 9.44 | 18.78 | 1.512 | 4.886 | 34.67 | 69.5 |
| 0.8 | -22.74 | 3.35 | -25.37 | 13.57 | 8.84 | 14.17 | 1.474 | 4.135 | 33.52 | 66.7 |
| 0.9 | -16.11 | 2.86 | -18.17 | 12.67 | 7.34 | 12.07 | 1.499 | 3.566 | 32.53 | 62.0 |
| 1.0 | -12.07 | 3.23 | -13.43 | 12.52 | 5.83 | 11.12 | 1.564 | 3.141 | 31.84 | 56.6 |
| 1.1 | -9.90 | 3.93 | -10.22 | 12.27 | 4.97 | 10.53 | 1.631 | 2.838 | 31.64 | 52.6 |
| 1.2 | -8.55 | 4.47 | -7.87 | 11.44 | 4.51 | 10.22 | 1.674 | 2.605 | 31.68 | 49.7 |
| 1.3 | -7.19 | 4.90 | -6.34 | 10.42 | 4.14 | 10.25 | 1.714 | 2.412 | 31.78 | 47.3 |
| 1.4 | -5.87 | 5.38 | -5.69 | 9.77 | 3.87 | 10.27 | 1.757 | 2.268 | 32.18 | 45.6 |
| 1.5 | -4.90 | 5.88 | -5.57 | 9.48 | 3.80 | 9.82 | 1.778 | 2.166 | 32.93 | 44.7 |
| 1.6 | -4.43 | 6.29 | -5.38 | 9.30 | 3.91 | 8.93 | 1.775 | 2.079 | 33.71 | 44.4 |
| 1.7 | -4.32 | 6.57 | -4.90 | 8.90 | 4.12 | 8.01 | 1.759 | 1.994 | 34.36 | 44.2 |
| 1.8 | -4.22 | 6.75 | -4.33 | 8.18 | 4.36 | 7.31 | 1.739 | 1.903 | 34.72 | 43.7 |
| 1.9 | -3.87 | 6.90 | -3.81 | 7.39 | 4.57 | 6.80 | 1.731 | 1.805 | 34.77 | 42.8 |
| 2.0 | -3.36 | 7.10 | -3.41 | 6.77 | 4.84 | 6.38 | 1.747 | 1.715 | 34.77 | 41.8 |
| 2.1 | -2.84 | 7.29 | -3.09 | 6.37 | 5.32 | 5.96 | 1.783 | 1.650 | 35.12 | 40.9 |
| 2.2 | -2.42 | 7.25 | -2.75 | 6.16 | 6.04 | 5.51 | 1.821 | 1.620 | 36.13 | 40.1 |
| 2.3 | -2.19 | 6.79 | -2.34 | 6.04 | 6.73 | 5.14 | 1.840 | 1.622 | 37.82 | 39.2 |
| 2.4 | -2.13 | 6.05 | -1.94 | 5.86 | 7.11 | 4.93 | 1.825 | 1.635 | 39.77 | 38.4 |
| 2.5 | -2.12 | 5.32 | -1.66 | 5.55 | 7.08 | 4.82 | 1.782 | 1.632 | 41.35 | 37.6 |
| 2.6 | -2.01 | 4.86 | -1.51 | 5.14 | 6.82 | 4.71 | 1.735 | 1.601 | 42.20 | 36.7 |
| 2.7 | -1.76 | 4.66 | -1.40 | 4.80 | 6.56 | 4.55 | 1.707 | 1.553 | 42.51 | 35.6 |
| 2.8 | -1.51 | 4.65 | -1.28 | 4.60 | 6.45 | 4.39 | 1.703 | 1.510 | 42.86 | 34.6 |
| 2.9 | -1.36 | 4.67 | -1.18 | 4.48 | 6.56 | 4.24 | 1.711 | 1.489 | 43.76 | 34.0 |
| 3.0 | -1.30 | 4.56 | -1.12 | 4.33 | 6.89 | 4.09 | 1.713 | 1.489 | 45.28 | 33.9 |
| 3.1 | -1.24 | 4.18 | -1.06 | 4.10 | 7.27 | 3.89 | 1.696 | 1.500 | 47.13 | 33.8 |
| 3.2 | -1.11 | 3.52 | -0.94 | 3.85 | 7.51 | 3.66 | 1.661 | 1.506 | 48.86 | 33.3 |
| 3.3 | -0.88 | 2.75 | -0.75 | 3.65 | 7.43 | 3.48 | 1.619 | 1.500 | 50.16 | 32.1 |
| 3.4 | -0.63 | 2.08 | -0.56 | 3.60 | 7.04 | 3.43 | 1.581 | 1.483 | 51.11 | 30.8 |
| 3.5 | -0.49 | 1.68 | -0.46 | 3.68 | 6.47 | 3.47 | 1.548 | 1.467 | 52.04 | 29.9 |
| 3.6 | -0.51 | 1.51 | -0.50 | 3.76 | 5.94 | 3.50 | 1.512 | 1.455 | 53.09 | 29.7 |
| 3.7 | -0.64 | 1.48 | -0.62 | 3.75 | 5.49 | 3.42 | 1.465 | 1.440 | 53.99 | 29.8 |
| 3.8 | -0.77 | 1.51 | -0.72 | 3.62 | 5.08 | 3.22 | 1.411 | 1.408 | 54.23 | 29.7 |
| 3.9 | -0.85 | 1.66 | -0.70 | 3.42 | 4.71 | 2.96 | 1.366 | 1.353 | 53.48 | 29.0 |
| 4.0 | -0.87 | 1.94 | -0.58 | 3.19 | 4.46 | 2.75 | 1.349 | 1.286 | 52.14 | 27.9 |
| 4.1 | -0.83 | 2.26 | -0.42 | 2.99 | 4.41 | 2.64 | 1.360 | 1.230 | 51.13 | 26.8 |
| 4.2 | -0.77 | 2.51 | -0.32 | 2.83 | 4.53 | 2.62 | 1.385 | 1.203 | 51.20 | 26.3 |
| 4.3 | -0.73 | 2.61 | -0.31 | 2.71 | 4.73 | 2.62 | 1.399 | 1.198 | 52.23 | 26.3 |
| 4.4 | -0.71 | 2.62 | -0.37 | 2.57 | 4.92 | 2.57 | 1.397 | 1.200 | 53.52 | 26.6 |
| 4.5 | -0.69 | 2.58 | -0.44 | 2.42 | 5.07 | 2.44 | 1.384 | 1.196 | 54.55 | 26.8 |
| 4.6 | -0.66 | 2.55 | -0.46 | 2.26 | 5.24 | 2.26 | 1.372 | 1.186 | 55.28 | 26.9 |
| 4.7 | -0.62 | 2.50 | -0.42 | 2.10 | 5.46 | 2.06 | 1.366 | 1.174 | 55.94 | 26.7 |
| 4.8 | -0.55 | 2.38 | -0.34 | 1.92 | 5.75 | 1.90 | 1.366 | 1.169 | 56.87 | 26.3 |
| 4.9 | -0.44 | 2.13 | -0.24 | 1.75 | 6.10 | 1.79 | 1.366 | 1.176 | 58.39 | 25.7 |
| 5.0 | -0.30 | 1.69 | -0.16 | 1.62 | 6.44 | 1.70 | 1.358 | 1.198 | 60.69 | 25.0 |
| 5.1 | -0.16 | 1.03 | -0.10 | 1.54 | 6.63 | 1.61 | 1.328 | 1.227 | 63.43 | 24.5 |
| 5.2 | -0.05 | 0.29 | -0.04 | 1.49 | 6.52 | 1.51 | 1.273 | 1.246 | 65.69 | 24.0 |
| 5.3 | 0.04 | -0.32 | 0.02 | 1.45 | 6.14 | 1.40 | 1.207 | 1.242 | 66.71 | 23.4 |
| 5.4 | 0.11 | -0.72 | 0.12 | 1.40 | 5.66 | 1.29 | 1.145 | 1.215 | 66.51 | 22.5 |
| 5.5 | 0.18 | -0.97 | 0.23 | 1.35 | 5.17 | 1.21 | 1.095 | 1.176 | 65.58 | 21.4 |
| 5.6 | 0.25 | -1.10 | 0.34 | 1.31 | 4.72 | 1.15 | 1.057 | 1.133 | 64.31 | 20.3 |
| 5.7 | 0.30 | -1.15 | 0.44 | 1.27 | 4.33 | 1.11 | 1.026 | 1.091 | 63.00 | 19.4 |
| 5.8 | 0.34 | -1.19 | 0.54 | 1.22 | 3.98 | 1.08 | 0.998 | 1.048 | 61.64 | 18.6 |
| 5.9 | 0.40 | -1.21 | 0.63 | 1.14 | 3.64 | 1.06 | 0.972 | 1.002 | 59.93 | 17.8 |
| 6.0 | 0.48 | -1.19 | 0.72 | 1.06 | 3.31 | 1.06 | 0.953 | 0.951 | 57.80 | 16.9 |
| 6.1 | 0.58 | -1.12 | 0.78 | 1.01 | 2.99 | 1.07 | 0.942 | 0.898 | 55.49 | 16.1 |
| 6.2 | 0.69 | -1.01 | 0.81 | 0.99 | 2.71 | 1.07 | 0.939 | 0.847 | 53.20 | 15.2 |
| 6.3 | 0.77 | -0.88 | 0.85 | 0.98 | 2.47 | 1.05 | 0.940 | 0.797 | 50.88 | 14.4 |
| 6.4 | 0.84 | -0.72 | 0.90 | 0.98 | 2.26 | 1.02 | 0.949 | 0.748 | 48.52 | 13.5 |
| 6.5 | 0.90 | -0.54 | 0.96 | 0.97 | 2.09 | 1.01 | 0.965 | 0.703 | 46.30 | 12.4 |
| 6.6 | 0.96 | -0.36 | 1.01 | 0.96 | 1.98 | 1.01 | 0.988 | 0.665 | 44.45 | 11.3 |
| 6.7 | 1.03 | -0.20 | 1.05 | 0.95 | 1.91 | 1.00 | 1.014 | 0.634 | 43.08 | 10.4 |
| 6.8 | 1.09 | -0.06 | 1.08 | 0.95 | 1.89 | 0.98 | 1.040 | 0.612 | 42.21 | 9.6 |
| 6.9 | 1.15 | 0.04 | 1.13 | 0.96 | 1.88 | 0.97 | 1.064 | 0.598 | 41.84 | 9.1 |
| 7.0 | 1.21 | 0.10 | 1.16 | 0.98 | 1.88 | 0.97 | 1.083 | 0.589 | 41.77 | 8.9 |
| 7.1 | 1.26 | 0.14 | 1.20 | 1.00 | 1.85 | 0.96 | 1.097 | 0.580 | 41.71 | 8.7 |
| 7.2 | 1.29 | 0.19 | 1.23 | 1.03 | 1.82 | 0.95 | 1.110 | 0.571 | 41.67 | 8.4 |
| 7.3 | 1.31 | 0.24 | 1.26 | 1.06 | 1.81 | 0.93 | 1.121 | 0.565 | 41.83 | 8.3 |
| 7.4 | 1.31 | 0.25 | 1.29 | 1.07 | 1.79 | 0.92 | 1.125 | 0.559 | 41.92 | 8.2 |
| 7.5 | 1.32 | 0.27 | 1.33 | 1.07 | 1.74 | 0.89 | 1.128 | 0.547 | 41.56 | 8.0 |
| 7.6 | 1.33 | 0.30 | 1.39 | 1.05 | 1.70 | 0.87 | 1.135 | 0.532 | 40.99 | 7.7 |
| 7.7 | 1.35 | 0.32 | 1.45 | 1.04 | 1.67 | 0.87 | 1.144 | 0.520 | 40.61 | 7.6 |
| 7.8 | 1.37 | 0.33 | 1.49 | 1.02 | 1.62 | 0.87 | 1.151 | 0.509 | 40.25 | 7.4 |
| 7.9 | 1.40 | 0.34 | 1.53 | 1.00 | 1.56 | 0.87 | 1.157 | 0.495 | 39.67 | 7.2 |
| 8.0 | 1.44 | 0.37 | 1.57 | 0.99 | 1.50 | 0.87 | 1.165 | 0.481 | 38.98 | 7.0 |
| 8.1 | 1.47 | 0.40 | 1.61 | 0.98 | 1.43 | 0.87 | 1.174 | 0.466 | 38.23 | 6.7 |
| 8.2 | 1.50 | 0.45 | 1.65 | 0.96 | 1.36 | 0.86 | 1.184 | 0.449 | 37.32 | 6.4 |
| 8.3 | 1.54 | 0.51 | 1.70 | 0.94 | 1.31 | 0.85 | 1.198 | 0.431 | 36.29 | 6.1 |
| 8.4 | 1.59 | 0.56 | 1.76 | 0.92 | 1.27 | 0.83 | 1.214 | 0.414 | 35.24 | 5.8 |
| 8.5 | 1.65 | 0.62 | 1.84 | 0.90 | 1.21 | 0.83 | 1.234 | 0.397 | 34.24 | 5.6 |
| 8.6 | 1.71 | 0.68 | 1.92 | 0.88 | 1.16 | 0.84 | 1.258 | 0.382 | 33.29 | 5.4 |
| 8.7 | 1.80 | 0.77 | 2.00 | 0.87 | 1.12 | 0.87 | 1.287 | 0.369 | 32.58 | 5.2 |
| 8.8 | 1.90 | 0.86 | 2.08 | 0.88 | 1.09 | 0.90 | 1.321 | 0.363 | 32.36 | 5.2 |
| 8.9 | 2.00 | 0.95 | 2.16 | 0.92 | 1.08 | 0.96 | 1.356 | 0.364 | 32.84 | 5.3 |
| 9.0 | 2.10 | 1.05 | 2.23 | 0.99 | 1.08 | 1.04 | 1.389 | 0.373 | 33.98 | 5.6 |
| 9.1 | 2.17 | 1.14 | 2.28 | 1.07 | 1.10 | 1.13 | 1.419 | 0.387 | 35.71 | 5.9 |
| 9.2 | 2.22 | 1.24 | 2.30 | 1.17 | 1.14 | 1.21 | 1.444 | 0.407 | 37.95 | 6.3 |
| 9.3 | 2.24 | 1.30 | 2.31 | 1.27 | 1.22 | 1.28 | 1.462 | 0.430 | 40.49 | 6.7 |
| 9.4 | 2.25 | 1.33 | 2.32 | 1.34 | 1.29 | 1.35 | 1.472 | 0.451 | 42.95 | 7.0 |
| 9.5 | 2.25 | 1.33 | 2.32 | 1.40 | 1.34 | 1.38 | 1.477 | 0.466 | 44.87 | 7.3 |
| 9.6 | 2.25 | 1.32 | 2.34 | 1.45 | 1.36 | 1.40 | 1.482 | 0.473 | 45.98 | 7.4 |
| 9.7 | 2.28 | 1.34 | 2.42 | 1.46 | 1.36 | 1.42 | 1.495 | 0.473 | 46.45 | 7.6 |
| 9.8 | 2.36 | 1.39 | 2.53 | 1.48 | 1.37 | 1.50 | 1.523 | 0.476 | 47.28 | 7.9 |
| 9.9 | 2.51 | 1.44 | 2.62 | 1.57 | 1.41 | 1.65 | 1.559 | 0.495 | 49.67 | 8.5 |
| 10.0 | 2.63 | 1.47 | 2.64 | 1.78 | 1.45 | 1.85 | 1.591 | 0.533 | 54.00 | 9.2 |
| 10.1 | 2.65 | 1.50 | 2.59 | 2.08 | 1.49 | 2.04 | 1.608 | 0.583 | 59.65 | 10.0 |
| 10.2 | 2.52 | 1.52 | 2.48 | 2.40 | 1.54 | 2.18 | 1.605 | 0.635 | 65.67 | 10.7 |
| 10.5 | 1.68 | 1.62 | 2.24 | 2.45 | 1.71 | 2.41 | 1.535 | 0.713 | 75.93 | 11.5 |
| 11.0 | 1.71 | 1.38 | 1.88 | 2.36 | 2.17 | 2.55 | 1.506 | 0.783 | 87.26 | 12.6 |
| 11.5 | 1.23 | 0.99 | 1.21 | 2.60 | 2.27 | 2.77 | 1.403 | 0.908 | 105.81 | 15.0 |
| 12.0 | 0.88 | 0.77 | 0.78 | 2.44 | 1.88 | 2.64 | 1.277 | 0.907 | 110.37 | 14.9 |
| 12.5 | 0.67 | 0.80 | 0.64 | 2.23 | 2.14 | 2.25 | 1.228 | 0.898 | 113.74 | 14.9 |
| 13.0 | 0.40 | 0.46 | 0.44 | 2.02 | 2.03 | 2.07 | 1.121 | 0.908 | 119.69 | 15.8 |
| 13.5 | 0.49 | 0.19 | 0.48 | 1.65 | 1.78 | 1.93 | 1.053 | 0.849 | 116.21 | 14.8 |
| 14.0 | 0.54 | 0.18 | 0.26 | 1.67 | 1.50 | 1.85 | 1.008 | 0.830 | 117.82 | 14.8 |
| 14.5 | 0.71 | 0.31 | 0.29 | 1.54 | 1.38 | 1.57 | 0.999 | 0.749 | 110.07 | 12.6 |
| 15.0 | 0.61 | 0.37 | 0.29 | 1.90 | 1.30 | 1.56 | 1.016 | 0.780 | 118.52 | 13.2 |
| 15.5 | 0.32 | 0.44 | 0.33 | 1.76 | 1.30 | 1.28 | 0.963 | 0.751 | 118.04 | 12.8 |
| 16.0 | 0.10 | 0.34 | 0.52 | 1.52 | 1.29 | 1.36 | 0.934 | 0.744 | 120.60 | 13.1 |
| 16.5 | 0.21 | 0.31 | 0.34 | 1.34 | 1.27 | 1.54 | 0.922 | 0.751 | 125.54 | 13.4 |
| 17.0 | 0.20 | 0.21 | 0.15 | 1.27 | 1.20 | 1.40 | 0.862 | 0.746 | 128.58 | 14.3 |
| 17.5 | 0.16 | 0.22 | 0.08 | 1.25 | 1.12 | 1.16 | 0.819 | 0.719 | 127.49 | 14.4 |
| 18.0 | 0.16 | 0.24 | 0.23 | 1.16 | 1.08 | 1.00 | 0.811 | 0.667 | 121.67 | 12.9 |
| 18.5 | 0.16 | 0.17 | 0.32 | 1.10 | 1.05 | 1.14 | 0.817 | 0.671 | 125.78 | 13.0 |
| 19.0 | 0.11 | 0.11 | 0.18 | 1.05 | 0.93 | 1.13 | 0.769 | 0.677 | 130.28 | 14.3 |
| 19.5 | 0.11 | 0.17 | 0.04 | 0.99 | 0.86 | 1.03 | 0.732 | 0.655 | 129.42 | 14.6 |
| 20.0 | 0.08 | 0.14 | 0.14 | 0.92 | 0.85 | 0.89 | 0.713 | 0.623 | 126.24 | 14.2 |

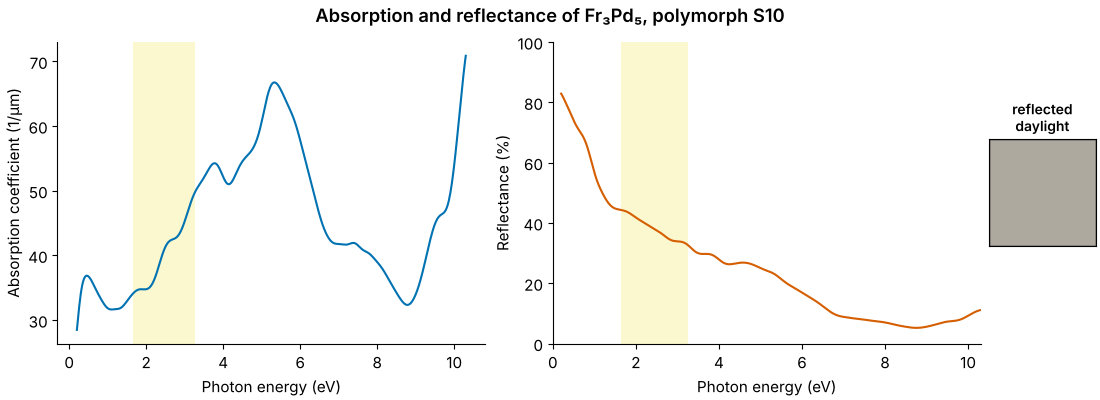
The absorption coefficient of the mean permittivity (left), and the reflectance face on as a mean over polarisations, smoothed by 0.05 eV (middle). Yellow marks the visible range. The square is the colour of reflected daylight.

Reflected daylight has the CIELAB coordinates L* 69, a* 0, b* 5, which is grey.

#### Energy loss and films

A fast electron loses energy in proportion to −Im(1/ε), which peaks at a plasmon, where ε₁ passes through zero. A peak at which ε₁ stays far from zero comes from transitions between bands, and the main plasmon can lie above the range shown. Local fields, which are left out, move such peaks. The curve is highest near the end of its range, and isn't reliable there, since local fields can damp such a rise strongly and the calculated bands are running out.

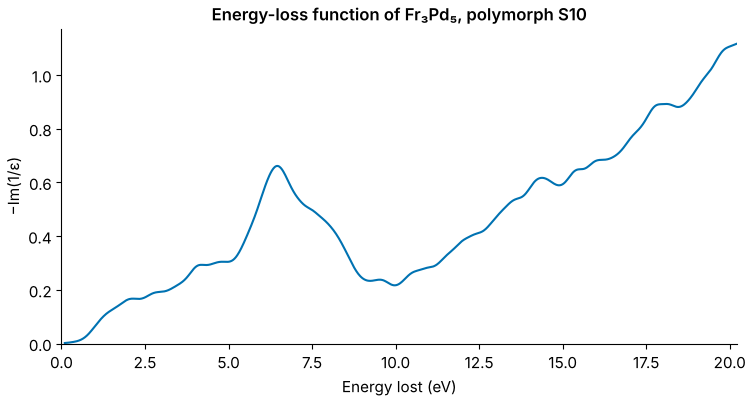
The loss function of the mean permittivity, as fast electrons would see it at small angles, smoothed by 0.1 eV.

| Peak (eV) | −Im(1/ε) | ε₁ there | ε₂ there |
| --- | --- | --- | --- |
| 6.46 | 0.66 | 0.40 | 1.38 |

A free-standing film of thickness d passes the share |(1 − r²) e^(iδ) / (1 − r² e^(2iδ))|² of the light, with r = (√ε − 1)/(√ε + 1) and δ = 2π √ε d/λ. The table gives it in %, for the mean permittivity.

| Wavelength (nm) | 5 nm | 20 nm | 50 nm |
| --- | --- | --- | --- |
| 193 | 80.3 | 43.5 | 11.3 |
| 248 | 68.6 | 28.1 | 5.2 |
| 355 | 69.2 | 29.5 | 7.1 |
| 405 | 69.7 | 30.6 | 8.5 |
| 486 | 71.3 | 32.7 | 10.0 |
| 589 | 74.7 | 37.4 | 13.3 |
| 656 | 75.5 | 38.3 | 13.6 |
| 1064 | 77.7 | 40.5 | 14.4 |
| 1550 | 77.6 | 36.9 | 10.9 |
| 2500 | 65.3 | 20.3 | 4.2 |

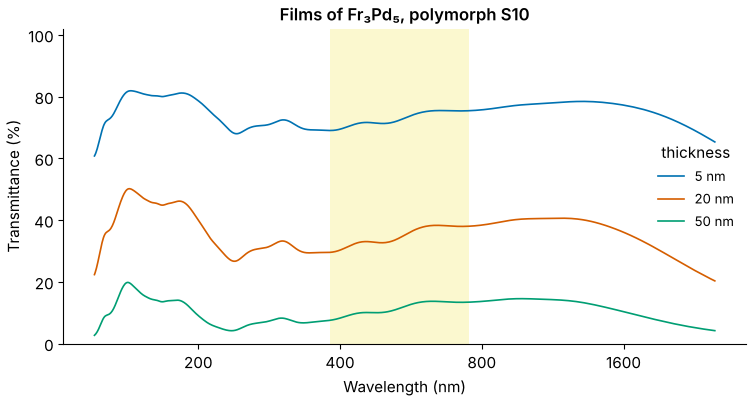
The transmittance of free-standing films of fine grains. Yellow marks the visible range.

#### Error bars

Each value was found again on each mesh alone. Its error bar is their standard deviation. The meshes are close to each other, and all have the same count along a₃, so that covers only part of the sampling's error, and not the smearing, the functional or the assumed damping. Every mesh has the carriers' plasma energies, whose own error is left out.

|  | Value | 6×3×3 | 6×4×3 | 7×4×3 | ± |
| --- | --- | --- | --- | --- | --- |
| Plasma edge along x, where ε₁ first rises through zero (eV) | 5.25 | 5.28 | 5.26 | 5.23 | 0.02 |
| Plasma edge along y, where ε₁ first rises through zero (eV) | 0.46 | 0.38 | 0.52 | 0.55 | 0.09 |
| Plasma edge along z, where ε₁ first rises through zero (eV) | 5.27 | 5.27 | 5.31 | 5.23 | 0.04 |
| Reflectance at 193 nm (%) | 13.2 | 13.4 | 13.4 | 12.9 | 0.3 |
| Reflectance at 450 nm (%) | 35.0 | 35.0 | 35.7 | 34.3 | 0.7 |
| Reflectance at 589 nm (%) | 40.9 | 40.8 | 40.9 | 40.9 | 0.1 |
| Reflectance at 1550 nm (%) | 66.7 | 68.1 | 67.0 | 65.3 | 1.4 |

#### Limits

n, k, α, the loss function and the films use the plain mean of ε, which is rough wherever ε₁ has unlike signs along the axes.





Further known sources of error: the limited number of empty bands.

## Fermi surface and conduction of Fr3Pd5 (S10)

The bands are VASP's, in r²SCAN, with a Hubbard U where the polymorph has one.

The values are those of state S10, which stands for the polymorph.

The cell, in Å, is the one relaxed in r²SCAN+rVV10, with 16 atoms. Tensors are in its Cartesian frame.

```
    5.2171    -0.4876     0.0281
    0.8441     9.3963     0.0672
    1.5217     0.6650    11.4051
```

The density was found in r²SCAN without spin polarisation or U, in VASP, with plane waves to 500 eV on a 6×4×3 mesh. The levels were then calculated on a 14×8×6 mesh, at 340 distinct points, and BoltzTraP2's Fourier series carried them to a 99×55×45 one. All that took 4284 s on 16 CPUs (AMD EPYC). These are the levels of the 8 bands that come nearest to the Fermi level, in eV from VASP's value of it, at the 120 points where one is nearest.

| k | Band 113 | Band 114 | Band 115 | Band 116 | Band 117 | Band 118 | Band 119 | Band 120 |
| --- | --- | --- | --- | --- | --- | --- | --- | --- |
| (−0.071, 0, 0.167) | −0.609 | −0.239 | 0.000 | 0.027 | 0.050 | 0.306 | 0.364 | 0.590 |
| (−0.357, 0.25, 0.167) | −0.849 | −0.789 | −0.515 | −0.438 | 0.000 | 0.067 | 0.218 | 0.292 |
| (−0.429, 0.5, 0.167) | −0.902 | −0.862 | −0.844 | −0.799 | −0.437 | −0.103 | 0.000 | 0.539 |
| (−0.143, 0, 0.333) | −0.453 | −0.252 | −0.082 | 0.000 | 0.212 | 0.256 | 0.534 | 0.701 |
| (0.143, 0.25, 0.333) | −0.756 | −0.581 | −0.182 | −0.079 | 0.000 | 0.003 | 0.427 | 0.485 |
| (−0.071, 0.375, 0.333) | −0.525 | −0.504 | −0.470 | −0.073 | 0.000 | 0.105 | 0.190 | 0.345 |
| (0.143, −0.25, 0.333) | −0.751 | −0.594 | −0.242 | −0.090 | −0.013 | 0.000 | 0.581 | 0.610 |
| (0.071, 0.375, 0) | −0.694 | −0.459 | −0.334 | −0.119 | 0.001 | 0.385 | 0.639 | 0.705 |
| (0.071, 0.5, 0) | −0.694 | −0.458 | −0.339 | −0.107 | −0.001 | 0.385 | 0.632 | 0.680 |
| (0.071, 0, 0.167) | −0.675 | −0.401 | −0.158 | −0.001 | 0.121 | 0.276 | 0.456 | 0.587 |
| (−0.357, 0.375, 0.167) | −0.848 | −0.792 | −0.558 | −0.480 | −0.015 | −0.001 | 0.105 | 0.279 |
| (0.071, 0.5, 0.333) | −0.664 | −0.655 | −0.534 | −0.001 | 0.139 | 0.198 | 0.222 | 0.253 |
| (0.071, −0.375, 0.333) | −0.656 | −0.640 | −0.498 | −0.001 | 0.179 | 0.201 | 0.268 | 0.289 |
| (0.143, −0.375, 0.333) | −0.757 | −0.583 | −0.418 | −0.094 | −0.010 | 0.001 | 0.391 | 0.663 |
| (0.071, −0.25, 0.333) | −0.673 | −0.615 | −0.337 | −0.001 | 0.189 | 0.205 | 0.237 | 0.460 |
| (−0.071, 0.125, 0.167) | −0.611 | −0.244 | −0.174 | −0.002 | 0.058 | 0.291 | 0.363 | 0.619 |
| (−0.071, −0.25, 0.167) | −0.609 | −0.557 | −0.211 | −0.002 | 0.058 | 0.362 | 0.473 | 0.607 |
| (−0.357, −0.125, 0.167) | −0.850 | −0.792 | −0.474 | −0.402 | 0.002 | 0.248 | 0.298 | 0.350 |
| (0.143, 0.125, 0.333) | −0.749 | −0.592 | −0.114 | −0.028 | −0.002 | 0.201 | 0.464 | 0.629 |
| (0.143, 0.375, 0.333) | −0.758 | −0.573 | −0.381 | −0.092 | −0.002 | 0.005 | 0.300 | 0.541 |
| (0.143, 0.5, 0.333) | −0.758 | −0.574 | −0.464 | −0.093 | −0.002 | 0.003 | 0.287 | 0.621 |
| (0.143, −0.125, 0.333) | −0.741 | −0.601 | −0.116 | −0.036 | −0.002 | 0.115 | 0.529 | 0.799 |
| (0.143, 0, 0.333) | −0.739 | −0.600 | −0.112 | −0.028 | −0.003 | 0.419 | 0.479 | 0.671 |
| (0.071, 0.25, 0.333) | −0.712 | −0.636 | −0.256 | −0.003 | 0.133 | 0.189 | 0.210 | 0.308 |
| (0.071, 0.375, 0.333) | −0.685 | −0.656 | −0.462 | −0.003 | 0.157 | 0.180 | 0.200 | 0.228 |
| (−0.071, −0.375, 0.333) | −0.533 | −0.477 | −0.458 | 0.003 | 0.052 | 0.122 | 0.206 | 0.346 |
| (−0.143, 0.375, 0.5) | −0.503 | −0.273 | −0.217 | −0.194 | 0.003 | 0.108 | 0.194 | 0.214 |
| (0.357, 0, 0) | −0.829 | −0.820 | −0.593 | −0.395 | −0.252 | −0.163 | 0.004 | 0.875 |
| (0.286, 0.5, 0) | −0.864 | −0.741 | −0.473 | −0.420 | −0.389 | −0.004 | 0.117 | 0.432 |
| (0.071, 0.25, 0) | −0.636 | −0.461 | −0.328 | −0.132 | −0.005 | 0.384 | 0.663 | 0.688 |
| (−0.357, 0, 0.333) | −0.781 | −0.777 | −0.545 | −0.325 | −0.091 | −0.005 | 0.789 | 0.817 |
| (0.214, 0.5, 0.5) | −0.605 | −0.421 | −0.264 | −0.168 | 0.005 | 0.108 | 0.148 | 0.568 |
| (−0.357, 0.125, 0) | −0.827 | −0.820 | −0.606 | −0.404 | −0.309 | −0.167 | 0.006 | 0.699 |
| (−0.143, 0.25, 0.167) | −0.581 | −0.545 | −0.316 | −0.197 | 0.006 | 0.291 | 0.509 | 0.621 |
| (−0.071, −0.125, 0.167) | −0.608 | −0.242 | −0.225 | 0.006 | 0.053 | 0.355 | 0.374 | 0.749 |
| (−0.357, −0.125, 0.333) | −0.782 | −0.776 | −0.545 | −0.330 | −0.191 | −0.007 | 0.739 | 0.789 |
| (0.214, 0.125, 0) | −0.669 | −0.652 | −0.589 | −0.311 | 0.008 | 0.222 | 0.806 | 0.952 |
| (−0.286, 0.375, 0.167) | −0.714 | −0.684 | −0.269 | −0.131 | −0.014 | −0.008 | 0.145 | 0.493 |
| (−0.143, −0.375, 0.167) | −0.591 | −0.582 | −0.507 | −0.209 | 0.008 | 0.290 | 0.486 | 0.878 |
| (0, 0.25, 0.5) | −0.507 | −0.474 | −0.338 | −0.269 | −0.008 | 0.087 | 0.328 | 0.376 |
| (−0.357, 0.25, 0) | −0.829 | −0.822 | −0.641 | −0.437 | −0.354 | −0.176 | −0.009 | 0.457 |
| (−0.143, 0.5, 0.167) | −0.592 | −0.578 | −0.512 | −0.195 | −0.009 | 0.282 | 0.395 | 0.787 |
| (−0.357, −0.375, 0.167) | −0.848 | −0.795 | −0.570 | −0.463 | −0.023 | 0.009 | 0.119 | 0.274 |
| (0.071, −0.125, 0.333) | −0.701 | −0.599 | −0.056 | 0.009 | 0.168 | 0.190 | 0.213 | 0.704 |
| (−0.357, 0, 0.167) | −0.850 | −0.790 | −0.463 | −0.394 | 0.010 | 0.256 | 0.306 | 0.471 |
| (−0.357, 0.125, 0.167) | −0.850 | −0.789 | −0.480 | −0.405 | 0.010 | 0.166 | 0.304 | 0.400 |
| (−0.286, 0.25, 0.167) | −0.719 | −0.684 | −0.173 | −0.116 | −0.010 | 0.145 | 0.233 | 0.509 |
| (0.071, 0, 0.333) | −0.722 | −0.598 | −0.010 | 0.127 | 0.189 | 0.203 | 0.260 | 0.630 |
| (−0.143, 0.375, 0.167) | −0.577 | −0.563 | −0.529 | −0.191 | −0.011 | 0.283 | 0.404 | 0.680 |
| (−0.357, −0.25, 0.167) | −0.849 | −0.794 | −0.516 | −0.427 | −0.011 | 0.117 | 0.209 | 0.285 |
| (−0.357, 0.125, 0.333) | −0.780 | −0.777 | −0.564 | −0.326 | −0.122 | −0.011 | 0.630 | 0.795 |
| (0.143, 0.5, 0.5) | −0.579 | −0.274 | −0.257 | −0.172 | 0.011 | 0.043 | 0.187 | 0.199 |
| (−0.071, 0.375, 0) | −0.695 | −0.460 | −0.340 | −0.105 | −0.012 | 0.386 | 0.649 | 0.652 |
| (0.286, 0.5, 0.167) | −0.786 | −0.712 | −0.689 | −0.551 | −0.543 | 0.012 | 0.230 | 0.337 |
| (−0.143, 0.125, 0.333) | −0.453 | −0.239 | −0.084 | −0.012 | 0.200 | 0.231 | 0.349 | 0.497 |
| (0.357, 0.125, 0) | −0.833 | −0.822 | −0.608 | −0.394 | −0.244 | −0.166 | −0.013 | 0.687 |
| (−0.286, 0.125, 0.167) | −0.724 | −0.685 | −0.151 | −0.099 | −0.013 | 0.367 | 0.485 | 0.516 |
| (−0.429, 0.375, 0.167) | −0.904 | −0.862 | −0.834 | −0.787 | −0.434 | −0.089 | 0.013 | 0.550 |
| (0.071, 0.125, 0.333) | −0.727 | −0.612 | −0.013 | 0.067 | 0.115 | 0.190 | 0.214 | 0.507 |
| (−0.286, −0.25, 0.333) | −0.635 | −0.596 | −0.229 | −0.187 | −0.013 | 0.420 | 0.483 | 0.516 |
| (0.071, 0.375, 0.5) | −0.516 | −0.441 | −0.300 | −0.188 | −0.134 | −0.013 | 0.240 | 0.326 |
| (−0.286, 0.5, 0.167) | −0.713 | −0.686 | −0.354 | −0.132 | −0.039 | −0.014 | 0.144 | 0.479 |
| (−0.357, 0.5, 0.167) | −0.848 | −0.794 | −0.588 | −0.489 | −0.035 | −0.015 | 0.081 | 0.272 |
| (−0.214, −0.25, 0.167) | −0.617 | −0.503 | −0.314 | −0.153 | −0.015 | 0.150 | 0.618 | 0.964 |
| (−0.214, 0.375, 0.333) | −0.515 | −0.348 | −0.271 | −0.015 | 0.093 | 0.124 | 0.177 | 0.573 |
| (−0.357, −0.25, 0.333) | −0.783 | −0.776 | −0.566 | −0.382 | −0.298 | −0.015 | 0.557 | 0.781 |
| (0.071, 0.125, 0) | −0.464 | −0.358 | −0.305 | −0.138 | −0.016 | 0.383 | 0.655 | 0.680 |
| (−0.214, 0.125, 0) | −0.669 | −0.653 | −0.599 | −0.324 | 0.016 | 0.237 | 0.687 | 0.958 |
| (−0.214, 0, 0.167) | −0.618 | −0.508 | −0.319 | −0.016 | 0.150 | 0.602 | 0.697 | 0.848 |
| (−0.071, 0.25, 0.167) | −0.615 | −0.507 | −0.236 | −0.016 | 0.066 | 0.315 | 0.363 | 0.477 |
| (−0.286, −0.375, 0.167) | −0.718 | −0.687 | −0.307 | −0.126 | −0.020 | −0.016 | 0.228 | 0.476 |
| (−0.071, −0.375, 0.167) | −0.640 | −0.611 | −0.202 | −0.016 | 0.066 | 0.360 | 0.452 | 0.578 |
| (−0.214, −0.125, 0.167) | −0.618 | −0.508 | −0.320 | −0.016 | 0.149 | 0.216 | 0.829 | 0.938 |
| (−0.071, 0.125, 0.333) | −0.531 | −0.451 | −0.123 | −0.016 | 0.144 | 0.194 | 0.335 | 0.451 |
| (−0.071, 0.5, 0.333) | −0.527 | −0.482 | −0.469 | −0.026 | −0.016 | 0.101 | 0.190 | 0.345 |
| (−0.214, −0.375, 0.333) | −0.517 | −0.362 | −0.335 | −0.016 | 0.097 | 0.115 | 0.243 | 0.649 |
| (0.143, 0, 0.5) | −0.347 | −0.277 | −0.216 | −0.016 | 0.122 | 0.173 | 0.646 | 0.714 |
| (−0.071, 0.375, 0.5) | −0.465 | −0.454 | −0.353 | −0.153 | −0.150 | 0.016 | 0.240 | 0.326 |
| (−0.286, 0.375, 0) | −0.861 | −0.740 | −0.420 | −0.414 | −0.392 | 0.017 | 0.125 | 0.461 |
| (−0.429, 0.125, 0.167) | −0.903 | −0.862 | −0.804 | −0.723 | −0.425 | 0.017 | 0.138 | 0.621 |
| (0, 0.5, 0.333) | −0.586 | −0.555 | −0.369 | −0.107 | 0.017 | 0.091 | 0.299 | 0.313 |
| (0.143, 0.125, 0.5) | −0.380 | −0.277 | −0.197 | −0.017 | 0.112 | 0.172 | 0.418 | 0.446 |
| (−0.286, 0, 0.167) | −0.727 | −0.686 | −0.148 | −0.094 | −0.018 | 0.503 | 0.525 | 0.758 |
| (−0.214, 0.125, 0.167) | −0.617 | −0.502 | −0.312 | −0.018 | 0.149 | 0.294 | 0.635 | 0.908 |
| (−0.143, 0.125, 0.167) | −0.588 | −0.551 | −0.221 | 0.018 | 0.049 | 0.295 | 0.599 | 0.685 |
| (−0.214, 0.25, 0.167) | −0.616 | −0.492 | −0.304 | −0.076 | −0.018 | 0.149 | 0.436 | 0.916 |
| (−0.143, 0.5, 0.333) | −0.552 | −0.450 | −0.214 | −0.059 | 0.018 | 0.073 | 0.281 | 0.305 |
| (−0.143, 0.125, 0.5) | −0.354 | −0.276 | −0.222 | −0.019 | 0.150 | 0.172 | 0.297 | 0.586 |
| (0.143, 0.375, 0.5) | −0.558 | −0.274 | −0.166 | −0.151 | 0.020 | 0.061 | 0.160 | 0.187 |
| (0.214, 0.375, 0.167) | −0.762 | −0.714 | −0.527 | −0.393 | −0.370 | −0.021 | 0.664 | 0.756 |
| (−0.214, −0.375, 0.167) | −0.616 | −0.493 | −0.397 | −0.305 | −0.021 | 0.149 | 0.427 | 0.989 |
| (−0.143, −0.25, 0.167) | −0.587 | −0.517 | −0.383 | −0.216 | 0.021 | 0.294 | 0.658 | 0.759 |
| (−0.071, 0.25, 0) | −0.632 | −0.462 | −0.337 | −0.113 | −0.022 | 0.385 | 0.635 | 0.673 |
| (0.214, −0.375, 0.167) | −0.768 | −0.718 | −0.536 | −0.396 | −0.377 | −0.022 | 0.712 | 0.743 |
| (−0.429, −0.375, 0.167) | −0.901 | −0.862 | −0.840 | −0.786 | −0.437 | −0.082 | 0.022 | 0.554 |
| (−0.286, −0.125, 0.167) | −0.727 | −0.687 | −0.153 | −0.099 | −0.022 | 0.408 | 0.494 | 0.535 |
| (−0.357, 0.25, 0.333) | −0.780 | −0.777 | −0.594 | −0.338 | −0.251 | −0.022 | 0.473 | 0.788 |
| (0.143, 0.125, 0.167) | −0.709 | −0.700 | −0.301 | −0.119 | −0.023 | 0.142 | 0.743 | 0.797 |
| (−0.286, −0.25, 0.167) | −0.724 | −0.688 | −0.192 | −0.113 | −0.023 | 0.101 | 0.380 | 0.484 |
| (0, 0, 0.333) | −0.498 | −0.430 | −0.209 | 0.023 | 0.230 | 0.300 | 0.307 | 0.597 |
| (−0.214, −0.25, 0.333) | −0.518 | −0.354 | −0.180 | 0.024 | 0.079 | 0.148 | 0.451 | 0.622 |
| (0.071, 0, 0) | −0.465 | −0.333 | −0.138 | −0.107 | −0.025 | 0.384 | 0.569 | 0.636 |
| (−0.143, 0, 0.167) | −0.590 | −0.547 | −0.226 | 0.025 | 0.258 | 0.314 | 0.613 | 0.635 |
| (0.214, −0.25, 0.167) | −0.746 | −0.724 | −0.498 | −0.404 | −0.249 | 0.025 | 0.731 | 0.868 |
| (−0.429, −0.25, 0.167) | −0.901 | −0.862 | −0.822 | −0.756 | −0.432 | −0.025 | 0.074 | 0.589 |
| (−0.214, 0.5, 0.333) | −0.516 | −0.403 | −0.332 | −0.025 | 0.076 | 0.116 | 0.164 | 0.623 |
| (−0.357, −0.375, 0.333) | −0.783 | −0.776 | −0.597 | −0.483 | −0.311 | −0.025 | 0.434 | 0.778 |
| (−0.071, 0.125, 0) | −0.464 | −0.358 | −0.302 | −0.126 | −0.026 | 0.384 | 0.630 | 0.682 |
| (−0.143, −0.125, 0.167) | −0.589 | −0.534 | −0.230 | −0.027 | 0.026 | 0.296 | 0.663 | 0.828 |
| (−0.071, 0, 0.333) | −0.533 | −0.447 | −0.112 | 0.026 | 0.168 | 0.291 | 0.370 | 0.638 |
| (0.071, 0.25, 0.5) | −0.453 | −0.404 | −0.230 | −0.210 | 0.026 | 0.081 | 0.248 | 0.326 |
| (0.071, 0.5, 0.5) | −0.542 | −0.446 | −0.382 | −0.163 | −0.160 | −0.026 | 0.238 | 0.326 |
| (−0.214, 0.375, 0.167) | −0.615 | −0.484 | −0.347 | −0.297 | −0.027 | 0.148 | 0.320 | 0.946 |
| (−0.214, 0.5, 0.167) | −0.615 | −0.484 | −0.464 | −0.298 | −0.027 | 0.148 | 0.318 | 0.986 |
| (−0.214, 0.375, 0.5) | −0.551 | −0.416 | −0.267 | −0.148 | 0.027 | 0.089 | 0.225 | 0.585 |
| (−0.071, 0.375, 0.167) | −0.638 | −0.615 | −0.221 | −0.028 | 0.073 | 0.348 | 0.384 | 0.392 |
| (0.357, −0.125, 0.167) | −0.846 | −0.796 | −0.729 | −0.599 | −0.377 | −0.221 | −0.028 | 0.739 |
| (0, 0.125, 0.333) | −0.508 | −0.441 | −0.217 | −0.028 | 0.104 | 0.298 | 0.304 | 0.432 |
| (0, 0.375, 0.333) | −0.552 | −0.521 | −0.393 | −0.167 | 0.028 | 0.101 | 0.299 | 0.314 |
| (0.286, 0.5, 0.5) | −0.667 | −0.599 | −0.536 | −0.422 | 0.028 | 0.179 | 0.368 | 0.432 |

For the density VASP printed:

```
       N       E                     dE             d eps       ncg     rms          rms(c)
DAV:   1    -0.589518126044E+03   -0.58952E+03   -0.39812E+00 13978   0.142E+01    0.369E+00
DAV:   2    -0.590024170749E+03   -0.50604E+00   -0.60481E+00 17856   0.229E+01    0.691E+00
DAV:   3    -0.589330182743E+03    0.69399E+00   -0.18520E+00 16832   0.127E+01    0.201E+00
DAV:   4    -0.589366576153E+03   -0.36393E-01   -0.26892E-01 17440   0.309E+00    0.177E+00
DAV:   5    -0.589367731730E+03   -0.11556E-02   -0.28356E-02 16728   0.164E+00    0.144E+00
DAV:   6    -0.589369626085E+03   -0.18944E-02   -0.34992E-02 16280   0.166E+00    0.883E-01
DAV:   7    -0.589366921184E+03    0.27049E-02   -0.64461E-02 16816   0.235E+00    0.671E-01
DAV:   8    -0.589363119391E+03    0.38018E-02   -0.16828E-02 18488   0.107E+00    0.404E-01
DAV:   9    -0.589362758392E+03    0.36100E-03   -0.35771E-03 18144   0.493E-01    0.292E-01
DAV:  10    -0.589362498514E+03    0.25988E-03   -0.11700E-03 15008   0.312E-01    0.191E-01
DAV:  11    -0.589362437619E+03    0.60895E-04   -0.37655E-04 12112   0.166E-01    0.110E-01
DAV:  12    -0.589362433618E+03    0.40007E-05   -0.25788E-04  9336   0.184E-01    0.379E-02
DAV:  13    -0.589362440813E+03   -0.71946E-05   -0.12143E-04  6760   0.138E-01    0.145E-02
DAV:  14    -0.589362448838E+03   -0.80249E-05   -0.82255E-05  6352   0.602E-02    0.142E-02
DAV:  15    -0.589362452161E+03   -0.33229E-05   -0.36667E-05  6224   0.547E-02    0.115E-02
DAV:  16    -0.589362453958E+03   -0.17969E-05   -0.18582E-05  6120   0.351E-02
   1 F= -.58936245E+03 E0= -.58933876E+03  d E =-.473816E-01
```

### The Fermi surface

Counting the electrons on the fine mesh at 300 K puts the Fermi level +2 meV from VASP's. The sheets are:

| Band | Share of the zone filled | States per eV and cell | Speed (10⁶ m/s) | Width (eV) |
| --- | --- | --- | --- | --- |
| 115 | 0.997 | 0.182 | 0.29 | 0.92 |
| 116 | 0.921 | 2.57 | 0.32 | 0.95 |
| 117 | 0.639 | 3.18 | 0.45 | 1.15 |
| 118 | 0.355 | 2.12 | 0.51 | 1.35 |
| 119 | 0.087 | 1.17 | 0.61 | 1.19 |

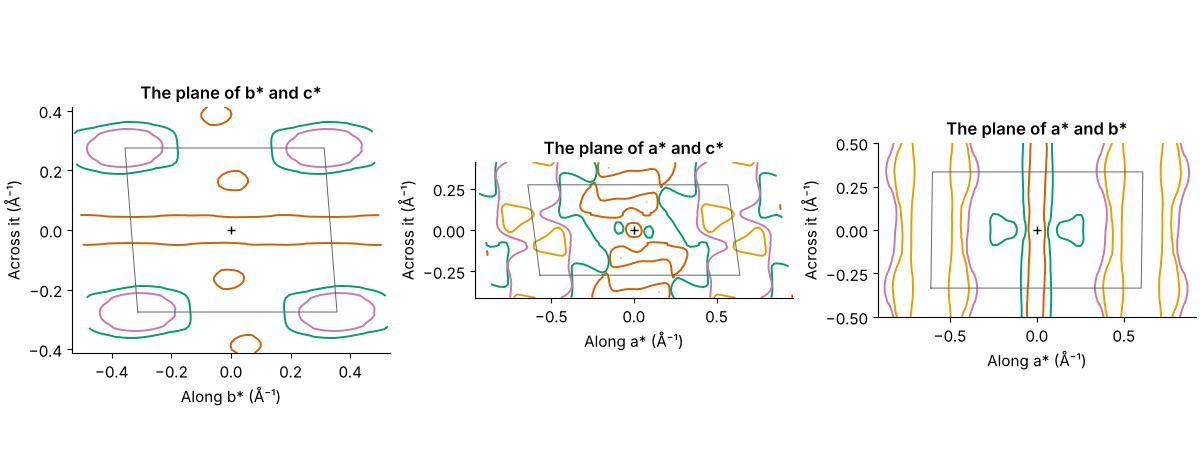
The Fermi surface of Fr3Pd5 (S10), cut by three planes through Γ, which the cross marks. The grey outline is one cell of the reciprocal lattice, whose a*, b* and c* lie along the Cartesian directions (0.99, −0.09, −0.13), (0.09, 0.99, −0.07) and (−0.01, −0.01, 1.00). Colours tell the bands apart.

### Conduction

With one time τ between collisions, σ/τ = e² ∑ vv (−∂f/∂E) over a unit volume. At 300 K, in 10¹⁹ S/(m s), it is:

```
   26.851    -2.084     1.486
   -2.084     3.653     1.372
    1.486     1.372    24.222
```

Each principal value gives a plasma energy ħ√(σ/τε₀). With one free path λ instead, σ/λ is the same sum with each term over its speed. In 10¹⁴ S/m² it is:

```
    4.904    -0.369     0.246
   -0.369     0.934     0.250
    0.246     0.250     4.654
```

5 bands cross the Fermi level, with 0.58 states per eV and atom and a root mean square speed of 0.46×10⁶ m/s. The unscreened plasma energies along the principal axes are 1.3, 3.4 and 3.7 eV. The product of the resistivity and the free path is 29×10⁻¹⁶ Ω m², the inverse of the mean σ/λ, which is for grains side by side.

| T (K) | Fermi level (meV) | States per eV and atom | σ/τ (S/(m s)) | σ/τ on the coarser mesh | S (μV/K) | S on the coarser mesh |
| --- | --- | --- | --- | --- | --- | --- |
| 300 | +2 | 0.576 | 1.82×10²⁰ | 8.73×10¹⁹ | +7.8 | +8.3 |
| 600 | +3 | 0.559 | 1.85×10²⁰ | 9.07×10¹⁹ | +10.8 | +13.3 |
| 900 | +4 | 0.548 | 1.87×10²⁰ | 9.38×10¹⁹ | +10.9 | +15.0 |

### Limits

Two bands touch within 0.1 eV of the Fermi level. The Fourier series rounds that crossing, which tends to make the density of states too high and the speeds too low. Spin–orbit coupling, which is strong on Fr, may split bands and reshape the sheets. A mesh twice as coarse, on the same density, changes the mean σ/τ by 52%, and a Fourier series smooths the places where bands cross. Spin–orbit coupling is left out. The time between collisions wasn't calculated, since that needs the coupling to phonons, so no resistivity is predicted. One time for all carriers often gives a metal's Seebeck coefficient the wrong sign.

